# Simulated properties of BaMgZnCd2O5, polymorph S27

The nominal charges in BaMgZnCd2O5 are Ba +2, Mg +2, Zn +2, Cd +2 and O -2. A structure search gave the polymorphs and their orderings their names. “The learned potential” is the interatomic potential of that search. Our DFT code, like VASP, is a plane-wave DFT code. These logs supplement a report on the compound, whose other calculations supply the inputs that aren't derived here.

S27, an ordered state, as relaxed in r²SCAN+rVV10 with no U, in fractional coordinates:
Cm; a 69.801, b 3.489, c 4.497, α 90.0, β 90.0, γ 90.0
Ba 2a 0.238 0.000 0.743
Ba 2a 0.122 0.000 0.245
Ba 2a 0.038 0.500 0.748
Ba 2a 0.369 0.500 0.245
Mg 2a 0.151 0.500 0.739
Mg 2a 0.456 0.000 0.239
Mg 2a 0.441 0.500 0.737
Mg 2a 0.399 0.000 0.740
Zn 2a 0.209 0.500 0.234
Zn 2a 0.193 0.000 0.736
Zn 2a 0.167 0.000 0.236
Zn 2a 0.415 0.500 0.236
Cd 2a 0.091 0.500 0.748
Cd 2a 0.069 0.000 0.248
Cd 2a 0.292 0.000 0.748
Cd 2a 0.269 0.500 0.247
Cd 2a 0.339 0.000 0.747
Cd 2a 0.316 0.500 0.248
Cd 2a 0.006 0.000 0.248
Cd 2a 0.486 0.000 0.747
O 2a 0.070 0.000 0.748
O 2a 0.090 0.500 0.248
O 2a 0.270 0.500 0.748
O 2a 0.291 0.000 0.248
O 2a 0.207 0.500 0.764
O 2a 0.237 0.500 0.254
O 2a 0.164 0.000 0.765
O 2a 0.195 0.000 0.267
O 2a 0.123 0.500 0.752
O 2a 0.153 0.500 0.262
O 2a 0.317 0.500 0.748
O 2a 0.338 0.000 0.247
O 2a 0.006 0.000 0.748
O 2a 0.037 0.000 0.248
O 2a 0.454 0.000 0.758
O 2a 0.485 0.000 0.248
O 2a 0.413 0.500 0.758
O 2a 0.443 0.500 0.259
O 2a 0.370 0.000 0.750
O 2a 0.400 0.000 0.256
Ba has 8 O at 2.78–2.89 Å; Mg has 5 O at 1.97–2.36 Å; Zn has 4 or 5 O at 1.96–2.35 Å (uncounted ones from 2.39); Cd has 5 or 6 O at 2.20–2.46 Å.
By those neighbours, the Ba polyhedra share corners, edges and faces with one another and form sheets; the Mg polyhedra share corners and edges with one another and form sheets; the Zn polyhedra share corners with one another and form sheets; the Cd polyhedra share corners and edges with one another and form sheets. All the bonds between cations and anions together form a three-dimensional network.

A calculation below may use another cell or other axes, or relax the structure again.

## Charges and bonding of BaMgZnCd2O5 in polymorph S27

It is one ordered structure, in space group Cm.

Bader's analysis divides space at the surfaces across which the electron density has no gradient, so that each nucleus has a basin. The basins were found in the density of all electrons, rebuilt from the projector-augmented waves, with the weights of Yu and Trinkle in critic2. The smooth valence density was then added up in them, since a grid can't resolve the cusps at the nuclei.

The cell has 40 atoms, and these vectors in Å, which fix the axes x, y and z and all fractional coordinates: a₁ = (0.0000, 3.4891, 0.0000); a₂ = (-0.0008, 0.0000, 4.4974); a₃ = (34.9006, -1.7445, 0.0020). The density is that of r²SCAN+rVV10 in VASP at 600 eV, on a 5×4×1 mesh of k-points, and is tabulated on a grid of 60×80×600 points.

```
       N       E                     dE             d eps       ncg     rms          rms(c)
DAV:   1    -0.512580589551E+03   -0.51258E+03   -0.89574E+00  6256   0.168E+01    0.458E+00
DAV:   2    -0.512535706323E+03    0.44883E-01   -0.61197E-01  7240   0.802E+00    0.153E+00
DAV:   3    -0.512524125627E+03    0.11581E-01   -0.10544E-01  7392   0.247E+00    0.800E-01
DAV:   4    -0.512522889834E+03    0.12358E-02   -0.21131E-02  7392   0.101E+00    0.288E-01
DAV:   5    -0.512522835509E+03    0.54325E-04   -0.63458E-03  7552   0.694E-01    0.118E-01
DAV:   6    -0.512522726592E+03    0.10892E-03   -0.99834E-04  7192   0.337E-01    0.578E-02
DAV:   7    -0.512522746168E+03   -0.19576E-04   -0.35410E-04  7376   0.138E-01    0.439E-02
DAV:   8    -0.512522721885E+03    0.24283E-04   -0.41157E-05  4448   0.620E-02    0.187E-02
DAV:   9    -0.512522713157E+03    0.87281E-05   -0.57983E-05  4912   0.478E-02
   1 F= -.51252271E+03 E0= -.51252271E+03  d E =-.530484E-18
```

This is critic2's table, with the atoms in order of atomic number. Volumes are in bohr³, each of 0.14818 Å³. The last column has the valence electrons in each basin, and the columns cp, ncp and mult, which label the sites, aren't used. Nor are Pop and Lap, the sums of the whole density and its Laplacian, which the cusps spoil.

```
* Integrated atomic properties
# Integrable properties 1 to 4
# Id   cp   ncp   Name  Z   mult     Volume            Pop             Lap          electrons
  1    1    1      O    8   --   8.55614860E+01  9.31432478E+00  9.09424749E-01  7.27073422E+00
  2    2    2      O    8   --   8.42526058E+01  9.27721639E+00  4.43502096E-01  7.27051373E+00
  3    3    3      O    8   --   8.60757694E+01  9.26911909E+00  7.11631792E-01  7.27218072E+00
  4    4    4      O    8   --   8.05922707E+01  9.22251535E+00  7.58372771E-01  7.23228200E+00
  5    5    5      O    8   --   8.59220696E+01  9.32861338E+00  4.33343534E-01  7.32039835E+00
  6    6    6      O    8   --   9.70459643E+01  9.34898095E+00  4.30475873E-01  7.34870679E+00
  7    7    7      O    8   --   9.92687108E+01  9.48703603E+00  2.54802197E+00  7.45684992E+00
  8    8    8      O    8   --   8.47593766E+01  9.27010492E+00  1.52078329E+00  7.29118900E+00
  9    9    9      O    8   --   1.05299540E+02  9.43730511E+00 -3.39145973E-01  7.44275831E+00
  10   10   10     O    8   --   9.53663976E+01  9.44394678E+00 -1.02390789E-02  7.42342961E+00
  11   11   11     O    8   --   8.08937690E+01  9.30142491E+00  2.61561646E+00  7.23292776E+00
  12   12   12     O    8   --   8.48771406E+01  9.26247373E+00  1.25780259E+00  7.27379931E+00
  13   13   13     O    8   --   8.45541347E+01  9.25577516E+00  6.31076937E-01  7.26720406E+00
  14   14   14     O    8   --   9.86493374E+01  9.36263936E+00 -8.06905043E-01  7.33198349E+00
  15   15   15     O    8   --   1.12944427E+02  9.59593525E+00 -1.16574122E-02  7.55279206E+00
  16   16   16     O    8   --   9.60847126E+01  9.33947830E+00  6.49825103E-01  7.32218236E+00
  17   17   17     O    8   --   1.08973479E+02  9.59424555E+00  5.98730410E-01  7.55311866E+00
  18   18   18     O    8   --   1.11031003E+02  9.59733471E+00  3.71943780E-02  7.56059942E+00
  19   19   19     O    8   --   1.05417258E+02  9.44709592E+00 -2.86684903E-01  7.43817211E+00
  20   20   20     O    8   --   9.52927595E+01  9.42799212E+00 -3.46084581E-04  7.42731096E+00
  21   21   21     Mg   12  --   3.40328421E+01  1.03165928E+01  1.11566583E-01  3.30390778E-01
  22   22   22     Mg   12  --   3.43920687E+01  1.03240403E+01  2.10640445E-02  3.26866722E-01
  23   23   23     Mg   12  --   3.38273414E+01  1.02501151E+01 -1.57229868E-01  3.31284147E-01
  24   24   24     Mg   12  --   3.43354848E+01  1.04184087E+01  4.19092950E-02  3.28635719E-01
  25   25   25     Zn   30  --   6.77520615E+01  2.79851327E+01 -9.22592254E-01  1.07329894E+01
  26   26   26     Zn   30  --   6.70980034E+01  2.82939256E+01 -9.13786130E-01  1.07447076E+01
  27   27   27     Zn   30  --   6.77597059E+01  3.18123639E+01 -2.99204374E+00  1.07552446E+01
  28   28   28     Zn   30  --   6.83143830E+01  2.82786595E+01 -3.30852573E-01  1.07703409E+01
  29   29   29     Cd   48  --   1.02300424E+02  4.51950670E+01 -2.61671819E-01  1.08397607E+01
  30   30   30     Cd   48  --   1.02385503E+02  4.78772152E+01 -7.22114628E-01  1.08361423E+01
  31   31   31     Cd   48  --   9.39543443E+01  4.52264002E+01 -5.95720597E-01  1.07699915E+01
  32   32   32     Cd   48  --   1.03214477E+02  4.66466057E+01 -8.56694677E-01  1.08321386E+01
  33   33   33     Cd   48  --   1.03030037E+02  4.52514867E+01 -2.17557358E-01  1.08393778E+01
  34   34   34     Cd   48  --   9.36187129E+01  5.42813314E+01 -2.92543358E+00  1.07690947E+01
  35   35   35     Cd   48  --   1.03030238E+02  4.59054115E+01 -1.64838331E-01  1.08165511E+01
  36   36   36     Cd   48  --   1.04306898E+02  4.55602853E+01 -4.72060592E-01  1.08180005E+01
  37   37   37     Ba   56  --   1.49000047E+02  5.25178791E+01  7.92825094E-02  8.46222680E+00
  38   38   38     Ba   56  --   1.49717710E+02  5.28217903E+01 -2.59191780E-01  8.47267649E+00
  39   39   39     Ba   56  --   1.51468540E+02  5.27492860E+01  1.42675882E-01  8.45990118E+00
  40   40   40     Ba   56  --   1.49293604E+02  5.28527507E+01 -6.95533851E-01  8.47454687E+00
------------------------------------------------------------------------------------------------
  Sum                            3.69569464E+03  9.32148305E+02 -2.43295384E-11  3.12000001E+02
```

critic2 took 10.3 s, reading the grids included, with 16 threads (AMD EPYC).

The basins hold 312.000 of the cell's 312 valence electrons, and fill 547.65 of its 547.65 Å³. An atom's charge is the valence count that the calculation gives it, less the electrons N in its basin. Its radius is that of a sphere of the basin's volume.

| Site | Atoms | Fractional position | Valence | N | Charge (e) | Volume (Å³) | Radius (Å) |
| --- | --- | --- | --- | --- | --- | --- | --- |
| Ba1 | 1 | 0.238 0.743 0.476 | 10 | 8.462 | +1.538 | 22.08 | 1.74 |
| Ba2 | 1 | 0.122 0.245 0.243 | 10 | 8.473 | +1.527 | 22.19 | 1.74 |
| Ba3 | 1 | 0.538 0.748 0.076 | 10 | 8.460 | +1.540 | 22.45 | 1.75 |
| Ba4 | 1 | 0.869 0.245 0.738 | 10 | 8.475 | +1.525 | 22.12 | 1.74 |
| Mg1 | 1 | 0.651 0.739 0.303 | 2 | 0.330 | +1.670 | 5.04 | 1.06 |
| Mg2 | 1 | 0.456 0.239 0.912 | 2 | 0.327 | +1.673 | 5.10 | 1.07 |
| Mg3 | 1 | 0.941 0.737 0.882 | 2 | 0.331 | +1.669 | 5.01 | 1.06 |
| Mg4 | 1 | 0.399 0.740 0.798 | 2 | 0.329 | +1.671 | 5.09 | 1.07 |
| Zn1 | 1 | 0.709 0.234 0.418 | 12 | 10.733 | +1.267 | 10.04 | 1.34 |
| Zn2 | 1 | 0.193 0.736 0.385 | 12 | 10.745 | +1.255 | 9.94 | 1.33 |
| Zn3 | 1 | 0.167 0.236 0.335 | 12 | 10.755 | +1.245 | 10.04 | 1.34 |
| Zn4 | 1 | 0.915 0.236 0.829 | 12 | 10.770 | +1.230 | 10.12 | 1.34 |
| Cd1 | 1 | 0.591 0.748 0.183 | 12 | 10.840 | +1.160 | 15.16 | 1.54 |
| Cd2 | 1 | 0.069 0.248 0.138 | 12 | 10.836 | +1.164 | 15.17 | 1.54 |
| Cd3 | 1 | 0.292 0.748 0.584 | 12 | 10.770 | +1.230 | 13.92 | 1.49 |
| Cd4 | 1 | 0.769 0.247 0.538 | 12 | 10.832 | +1.168 | 15.29 | 1.54 |
| Cd5 | 1 | 0.339 0.747 0.678 | 12 | 10.839 | +1.161 | 15.27 | 1.54 |
| Cd6 | 1 | 0.816 0.248 0.632 | 12 | 10.769 | +1.231 | 13.87 | 1.49 |
| Cd7 | 1 | 0.006 0.248 0.012 | 12 | 10.817 | +1.183 | 15.27 | 1.54 |
| Cd8 | 1 | 0.486 0.747 0.971 | 12 | 10.818 | +1.182 | 15.46 | 1.55 |
| O1 | 1 | 0.070 0.748 0.140 | 6 | 7.271 | -1.271 | 12.68 | 1.45 |
| O2 | 1 | 0.590 0.248 0.180 | 6 | 7.271 | -1.271 | 12.49 | 1.44 |
| O3 | 1 | 0.770 0.748 0.539 | 6 | 7.272 | -1.272 | 12.76 | 1.45 |
| O4 | 1 | 0.291 0.248 0.582 | 6 | 7.232 | -1.232 | 11.94 | 1.42 |
| O5 | 1 | 0.707 0.764 0.413 | 6 | 7.320 | -1.320 | 12.73 | 1.45 |
| O6 | 1 | 0.737 0.254 0.475 | 6 | 7.349 | -1.349 | 14.38 | 1.51 |
| O7 | 1 | 0.164 0.765 0.329 | 6 | 7.457 | -1.457 | 14.71 | 1.52 |
| O8 | 1 | 0.195 0.267 0.391 | 6 | 7.291 | -1.291 | 12.56 | 1.44 |
| O9 | 1 | 0.623 0.752 0.246 | 6 | 7.443 | -1.443 | 15.60 | 1.55 |
| O10 | 1 | 0.653 0.262 0.306 | 6 | 7.423 | -1.423 | 14.13 | 1.50 |
| O11 | 1 | 0.817 0.748 0.633 | 6 | 7.233 | -1.233 | 11.99 | 1.42 |
| O12 | 1 | 0.338 0.247 0.676 | 6 | 7.274 | -1.274 | 12.58 | 1.44 |
| O13 | 1 | 0.006 0.748 0.013 | 6 | 7.267 | -1.267 | 12.53 | 1.44 |
| O14 | 1 | 0.037 0.248 0.075 | 6 | 7.332 | -1.332 | 14.62 | 1.52 |
| O15 | 1 | 0.454 0.758 0.908 | 6 | 7.553 | -1.553 | 16.74 | 1.59 |
| O16 | 1 | 0.485 0.248 0.969 | 6 | 7.322 | -1.322 | 14.24 | 1.50 |
| O17 | 1 | 0.913 0.758 0.825 | 6 | 7.553 | -1.553 | 16.15 | 1.57 |
| O18 | 1 | 0.943 0.259 0.885 | 6 | 7.561 | -1.561 | 16.45 | 1.58 |
| O19 | 1 | 0.370 0.750 0.741 | 6 | 7.438 | -1.438 | 15.62 | 1.55 |
| O20 | 1 | 0.400 0.256 0.801 | 6 | 7.427 | -1.427 | 14.12 | 1.50 |

For an error bar the charges were found again in r²SCAN with lighter settings: 500 eV, a 3×3×1 mesh, a grid of 48×64×480 points and no rVV10.

```
* Integrated atomic properties
# Integrable properties 1 to 4
# Id   cp   ncp   Name  Z   mult     Volume            Pop             Lap          electrons
  1    1    1      O    8   --   8.55321900E+01  9.26116187E+00  1.68471836E+00  7.27242921E+00
  2    2    2      O    8   --   8.42182189E+01  9.23630394E+00  1.61696682E+00  7.27154240E+00
  3    3    3      O    8   --   8.60375451E+01  9.35125271E+00  3.01033528E+00  7.27323654E+00
  4    4    4      O    8   --   8.06619034E+01  9.24921982E+00  4.54809784E+00  7.23679987E+00
  5    5    5      O    8   --   8.59242602E+01  9.34109687E+00  4.85471622E+00  7.32188660E+00
  6    6    6      O    8   --   9.71878926E+01  9.33208731E+00 -1.81530815E+00  7.35085562E+00
  7    7    7      O    8   --   9.92668402E+01  9.69419600E+00  5.22571655E-01  7.45653971E+00
  8    8    8      O    8   --   8.47979601E+01  9.26158529E+00  1.51739173E+00  7.29281937E+00
  9    9    9      O    8   --   1.05211950E+02  9.61145695E+00 -8.86495245E-01  7.44416420E+00
  10   10   10     O    8   --   9.53279174E+01  9.44547651E+00  5.05559781E-01  7.42419591E+00
  11   11   11     O    8   --   8.09599715E+01  9.33780958E+00  4.24312897E+00  7.23746365E+00
  12   12   12     O    8   --   8.48329995E+01  9.27624960E+00  1.56450664E+00  7.27456900E+00
  13   13   13     O    8   --   8.45259314E+01  9.29996018E+00  1.78991390E+00  7.26883029E+00
  14   14   14     O    8   --   9.86824319E+01  9.44322659E+00 -1.35574086E+00  7.33454117E+00
  15   15   15     O    8   --   1.12828096E+02  9.58734202E+00 -8.35428572E-01  7.55208753E+00
  16   16   16     O    8   --   9.60500300E+01  9.37432552E+00  1.35680375E+00  7.32397575E+00
  17   17   17     O    8   --   1.08856419E+02  9.58577986E+00  3.82155331E+00  7.55198917E+00
  18   18   18     O    8   --   1.10925225E+02  9.59912487E+00 -7.03427489E-01  7.55890787E+00
  19   19   19     O    8   --   1.05367679E+02  9.45591216E+00  2.12223006E-02  7.43915809E+00
  20   20   20     O    8   --   9.52498076E+01  9.40958460E+00 -6.98068539E-02  7.42809139E+00
  21   21   21     Mg   12  --   3.41786689E+01  1.01408242E+01 -2.85553529E-01  3.31397261E-01
  22   22   22     Mg   12  --   3.45319169E+01  1.01591190E+01 -1.76901458E-01  3.27950339E-01
  23   23   23     Mg   12  --   3.39697503E+01  1.03131342E+01 -7.12842490E-02  3.32606241E-01
  24   24   24     Mg   12  --   3.44763401E+01  1.03904833E+01 -1.55810921E-01  3.29851408E-01
  25   25   25     Zn   30  --   6.76779233E+01  3.82386219E+01 -4.12582546E+00  1.07314828E+01
  26   26   26     Zn   30  --   6.70365821E+01  3.04120412E+01 -8.33688411E-01  1.07426126E+01
  27   27   27     Zn   30  --   6.76925387E+01  2.88831615E+01 -1.28788503E+00  1.07532630E+01
  28   28   28     Zn   30  --   6.82850063E+01  3.91217593E+01 -4.01543750E+00  1.07691327E+01
  29   29   29     Cd   48  --   1.02324698E+02  4.50760461E+01 -6.87792171E-01  1.08374935E+01
  30   30   30     Cd   48  --   1.02326495E+02  4.56496485E+01 -8.53759594E-01  1.08334038E+01
  31   31   31     Cd   48  --   9.39357955E+01  5.39071404E+01 -6.18877697E+00  1.07675451E+01
  32   32   32     Cd   48  --   1.03078721E+02  4.80082065E+01 -1.12923501E+00  1.08279405E+01
  33   33   33     Cd   48  --   1.02996756E+02  4.53409064E+01 -1.03256596E+00  1.08364422E+01
  34   34   34     Cd   48  --   9.35970199E+01  5.02513246E+01 -3.26502935E+00  1.07666260E+01
  35   35   35     Cd   48  --   1.03034277E+02  4.49883837E+01 -1.17780315E+00  1.08142620E+01
  36   36   36     Cd   48  --   1.04348335E+02  4.59367785E+01 -6.87959901E-01  1.08161258E+01
  37   37   37     Ba   56  --   1.49073440E+02  5.06384155E+01 -6.34576917E-01  8.46185095E+00
  38   38   38     Ba   56  --   1.49778211E+02  5.25582619E+01  1.98418300E-01  8.47227156E+00
  39   39   39     Ba   56  --   1.51536187E+02  5.27243184E+01 -1.73012108E-01  8.45935084E+00
  40   40   40     Ba   56  --   1.49370706E+02  5.28484865E+01  1.19319998E+00  8.47431134E+00
------------------------------------------------------------------------------------------------
  Sum                            3.69569464E+03  9.53740214E+02 -8.72457662E-12  3.12000003E+02
```

critic2 took 6.1 s, reading the grids included, with 16 threads (AMD EPYC).

Then they were found with those settings in the hybrid HSE06.

```
       N       E                     dE             d eps       ncg     rms          rms(c)
DAV:   1    -0.244847259334E+03   -0.24485E+03   -0.51874E+00  2656   0.339E+01    0.262E+00
DAV:   2    -0.244949066448E+03   -0.10181E+00   -0.80722E-01  2736   0.470E+00    0.235E+00
DAV:   3    -0.244947869170E+03    0.11973E-02   -0.47776E-02  3088   0.222E+00    0.170E+00
DAV:   4    -0.244946873340E+03    0.99583E-03   -0.12033E-02  2512   0.114E+00    0.127E+00
DAV:   5    -0.244946552566E+03    0.32077E-03   -0.11470E-03  1344   0.402E-01    0.944E-01
DAV:   6    -0.244946368111E+03    0.18445E-03   -0.12009E-03  1280   0.208E-01    0.702E-01
DAV:   7    -0.244946265555E+03    0.10256E-03   -0.48591E-04  1120   0.163E-01    0.525E-01
DAV:   8    -0.244946227572E+03    0.37982E-04   -0.37392E-04  1120   0.145E-01    0.393E-01
DAV:   9    -0.244946222237E+03    0.53350E-05   -0.31984E-04  1120   0.129E-01    0.295E-01
DAV:  10    -0.244946234182E+03   -0.11944E-04   -0.24919E-04  1120   0.123E-01    0.221E-01
DAV:  11    -0.244946250171E+03   -0.15990E-04   -0.20165E-04  1120   0.109E-01    0.167E-01
DAV:  12    -0.244946267656E+03   -0.17484E-04   -0.15882E-04  1120   0.953E-02    0.126E-01
DAV:  13    -0.244946281401E+03   -0.13745E-04   -0.11149E-04  1120   0.945E-02    0.952E-02
DAV:  14    -0.244946293568E+03   -0.12167E-04   -0.96466E-05  1120   0.697E-02
   1 F= -.24494629E+03 E0= -.24494629E+03  d E =-.434295E-14
```

```
* Integrated atomic properties
# Integrable properties 1 to 4
# Id   cp   ncp   Name  Z   mult     Volume            Pop             Lap          electrons
  1    1    1      O    8   --   8.62741443E+01  9.28022390E+00  1.69741246E+00  7.29101171E+00
  2    2    2      O    8   --   8.49494228E+01  9.25539543E+00  1.65350573E+00  7.29014920E+00
  3    3    3      O    8   --   8.67622161E+01  9.37108763E+00  3.02998815E+00  7.29304350E+00
  4    4    4      O    8   --   8.14566602E+01  9.26778365E+00  4.55850996E+00  7.25546374E+00
  5    5    5      O    8   --   8.67509255E+01  9.36093415E+00  5.16836385E+00  7.34148754E+00
  6    6    6      O    8   --   9.79702985E+01  9.35084071E+00 -1.80736654E+00  7.36942396E+00
  7    7    7      O    8   --   9.96413486E+01  9.69990963E+00  5.67100783E-01  7.46245481E+00
  8    8    8      O    8   --   8.56485152E+01  9.27748962E+00  1.61954507E+00  7.30857276E+00
  9    9    9      O    8   --   1.05770350E+02  9.62499955E+00 -8.90815340E-01  7.45758857E+00
  10   10   10     O    8   --   9.58810793E+01  9.45813094E+00  5.72868960E-01  7.43672489E+00
  11   11   11     O    8   --   8.17568950E+01  9.35641197E+00  4.23728626E+00  7.25621545E+00
  12   12   12     O    8   --   8.55363795E+01  9.29572085E+00  1.59747034E+00  7.29400200E+00
  13   13   13     O    8   --   8.52672343E+01  9.31837275E+00  1.79045540E+00  7.28735499E+00
  14   14   14     O    8   --   9.94930364E+01  9.46243967E+00 -1.34846674E+00  7.35364275E+00
  15   15   15     O    8   --   1.13021001E+02  9.58651515E+00 -8.54972378E-01  7.55228898E+00
  16   16   16     O    8   --   9.66613148E+01  9.38606640E+00  1.33209397E+00  7.33613979E+00
  17   17   17     O    8   --   1.09004932E+02  9.58778218E+00  3.78765750E+00  7.55385572E+00
  18   18   18     O    8   --   1.11044537E+02  9.59765222E+00 -6.85655210E-01  7.55797757E+00
  19   19   19     O    8   --   1.05930771E+02  9.47009096E+00  2.43611289E-02  7.45298420E+00
  20   20   20     O    8   --   9.57678817E+01  9.42141455E+00 -4.60802974E-02  7.43943364E+00
  21   21   21     Mg   12  --   3.42807821E+01  1.01475794E+01 -2.82028374E-01  3.37592702E-01
  22   22   22     Mg   12  --   3.46476602E+01  1.01655821E+01 -1.68124128E-01  3.34022294E-01
  23   23   23     Mg   12  --   3.40964544E+01  1.03201190E+01 -6.72651954E-02  3.39123270E-01
  24   24   24     Mg   12  --   3.45882383E+01  1.03974735E+01 -1.45263890E-01  3.36079871E-01
  25   25   25     Zn   30  --   6.67634809E+01  3.82222476E+01 -4.46786220E+00  1.07151954E+01
  26   26   26     Zn   30  --   6.61831977E+01  3.03961138E+01 -9.27821547E-01  1.07265148E+01
  27   27   27     Zn   30  --   6.68362425E+01  2.88661774E+01 -1.38443154E+00  1.07361419E+01
  28   28   28     Zn   30  --   6.73988874E+01  3.91043214E+01 -3.81380923E+00  1.07515384E+01
  29   29   29     Cd   48  --   1.01425916E+02  4.50565882E+01 -6.93883592E-01  1.08178478E+01
  30   30   30     Cd   48  --   1.01424795E+02  4.56307772E+01 -8.64997012E-01  1.08144871E+01
  31   31   31     Cd   48  --   9.31772114E+01  5.38875738E+01 -6.26053871E+00  1.07485612E+01
  32   32   32     Cd   48  --   1.02127291E+02  4.79858894E+01 -1.21172955E+00  1.08061133E+01
  33   33   33     Cd   48  --   1.02081617E+02  4.53194616E+01 -1.04275429E+00  1.08153919E+01
  34   34   34     Cd   48  --   9.28521069E+01  5.02321474E+01 -3.24848748E+00  1.07479937E+01
  35   35   35     Cd   48  --   1.02136507E+02  4.49689000E+01 -1.17749610E+00  1.07952976E+01
  36   36   36     Cd   48  --   1.03455371E+02  4.59175642E+01 -7.01436275E-01  1.07975297E+01
  37   37   37     Ba   56  --   1.48566870E+02  5.06191962E+01 -6.09259070E-01  8.44281757E+00
  38   38   38     Ba   56  --   1.49212312E+02  5.25380927E+01  1.90458840E-01  8.45218428E+00
  39   39   39     Ba   56  --   1.51041475E+02  5.27055420E+01 -1.64823861E-01  8.44113433E+00
  40   40   40     Ba   56  --   1.48809278E+02  5.28288927E+01  1.03829015E+00  8.45462025E+00
------------------------------------------------------------------------------------------------
  Sum                            3.69569464E+03  9.53739501E+02 -9.17199650E-12  3.12000003E+02
```

The error bar is the root of the sum of the squares of the two changes in each element's mean. It covers the settings and the choice between these two functionals, and not the choice of how to divide space.

| Element | First run (e) | Lighter settings (e) | HSE06 (e) | ± |
| --- | --- | --- | --- | --- |
| Ba | +1.533 | +1.533 | +1.552 | 0.019 |
| Mg | +1.671 | +1.670 | +1.663 | 0.006 |
| Zn | +1.249 | +1.251 | +1.268 | 0.017 |
| Cd | +1.185 | +1.188 | +1.207 | 0.020 |
| O | -1.364 | -1.366 | -1.379 | 0.014 |

Hirshfeld's rule divides space otherwise. It shares the density at each point among the atoms in proportion to their free, neutral densities, and usually gives smaller charges. Here it was applied to the smooth valence density of the first run.

```
* Integrated atomic properties
# Integrable properties 1 to 4
# Id   cp   ncp   Name  Z   mult     Volume            Pop             Lap          electrons
  1    1    1      O    8   --   5.38553216E+01  8.42315842E+00 -2.32833448E+00  6.37132595E+00
  2    2    2      O    8   --   5.32991165E+01  8.38527945E+00 -2.33543576E+00  6.37017909E+00
  3    3    3      O    8   --   5.46617842E+01  8.39696088E+00 -2.28513567E+00  6.39217325E+00
  4    4    4      O    8   --   5.19401119E+01  8.36606619E+00 -2.16052255E+00  6.36546470E+00
  5    5    5      O    8   --   5.27957642E+01  8.37695143E+00 -2.35326099E+00  6.36657261E+00
  6    6    6      O    8   --   5.82409536E+01  8.41531295E+00 -2.41016463E+00  6.41179840E+00
  7    7    7      O    8   --   5.25468435E+01  8.36436244E+00 -2.58097785E+00  6.32181020E+00
  8    8    8      O    8   --   5.04523583E+01  8.29970991E+00 -2.25200573E+00  6.31774100E+00
  9    9    9      O    8   --   5.92296624E+01  8.41024769E+00 -2.61896360E+00  6.40853765E+00
  10   10   10     O    8   --   5.40458614E+01  8.37383072E+00 -2.61851136E+00  6.34985586E+00
  11   11   11     O    8   --   5.20740758E+01  8.44477384E+00 -2.16475093E+00  6.36604750E+00
  12   12   12     O    8   --   5.41138482E+01  8.38802456E+00 -2.29593278E+00  6.39137716E+00
  13   13   13     O    8   --   5.37417078E+01  8.37654266E+00 -2.29055277E+00  6.37933597E+00
  14   14   14     O    8   --   5.95810042E+01  8.46007110E+00 -2.39431558E+00  6.42435542E+00
  15   15   15     O    8   --   5.57112460E+01  8.40239180E+00 -2.76040734E+00  6.34370008E+00
  16   16   16     O    8   --   5.45390549E+01  8.38876682E+00 -2.31887256E+00  6.35816718E+00
  17   17   17     O    8   --   5.39709067E+01  8.38364886E+00 -2.78226323E+00  6.32745365E+00
  18   18   18     O    8   --   5.46426784E+01  8.38063051E+00 -2.76881157E+00  6.33028857E+00
  19   19   19     O    8   --   5.93082391E+01  8.42349628E+00 -2.61667528E+00  6.40765079E+00
  20   20   20     O    8   --   5.36879151E+01  8.34803363E+00 -2.64951564E+00  6.34413650E+00
  21   21   21     Mg   12  --   9.74357840E+01  1.17030781E+01  3.22892163E+00  1.77642077E+00
  22   22   22     Mg   12  --   1.04375634E+02  1.16995615E+01  3.36222589E+00  1.72533487E+00
  23   23   23     Mg   12  --   1.00788444E+02  1.16172874E+01  3.28305106E+00  1.72463751E+00
  24   24   24     Mg   12  --   9.73920610E+01  1.17885592E+01  3.11776121E+00  1.75425178E+00
  25   25   25     Zn   30  --   9.82339079E+01  2.88529858E+01  1.62050392E+00  1.16073948E+01
  26   26   26     Zn   30  --   9.71020522E+01  2.91690292E+01  1.74684026E+00  1.16225083E+01
  27   27   27     Zn   30  --   9.74423995E+01  3.26508400E+01  1.49682364E+00  1.15888008E+01
  28   28   28     Zn   30  --   9.62522072E+01  2.90737716E+01  1.25738168E+00  1.15508283E+01
  29   29   29     Cd   48  --   1.24780418E+02  4.58706265E+01  1.21740884E+00  1.15433825E+01
  30   30   30     Cd   48  --   1.25235283E+02  4.85603154E+01  1.24783913E+00  1.15471452E+01
  31   31   31     Cd   48  --   1.21822670E+02  4.60402991E+01  1.96238349E+00  1.15973252E+01
  32   32   32     Cd   48  --   1.26189437E+02  4.73404675E+01  1.37989333E+00  1.15500601E+01
  33   33   33     Cd   48  --   1.25528897E+02  4.59372539E+01  1.33626626E+00  1.15497751E+01
  34   34   34     Cd   48  --   1.21391363E+02  5.50966351E+01  1.95137335E+00  1.15981786E+01
  35   35   35     Cd   48  --   1.27802246E+02  4.66118550E+01  1.41120597E+00  1.15462967E+01
  36   36   36     Cd   48  --   1.29199465E+02  4.62766942E+01  1.50925344E+00  1.15456721E+01
  37   37   37     Ba   56  --   2.02425672E+02  5.38269039E+01  4.63443617E+00  9.74914469E+00
  38   38   38     Ba   56  --   2.01025085E+02  5.40595368E+01  4.34474804E+00  9.66074845E+00
  39   39   39     Ba   56  --   2.07736755E+02  5.40651721E+01  4.52018310E+00  9.74301965E+00
  40   40   40     Ba   56  --   2.01096402E+02  5.40991732E+01  4.35690990E+00  9.67110438E+00
------------------------------------------------------------------------------------------------
  Sum                            3.69569464E+03  9.32148305E+02 -2.84880564E-10  3.12000001E+02
```

critic2 took 23.8 s, reading the grids included, with 16 threads (AMD EPYC).

| Element | Valence | Mean N | Hirshfeld charge (e) | Bader charge (e) |
| --- | --- | --- | --- | --- |
| Ba | 10 | 9.706 | +0.294 | +1.533 |
| Mg | 2 | 1.745 | +0.255 | +1.671 |
| Zn | 12 | 11.592 | +0.408 | +1.249 |
| Cd | 12 | 11.560 | +0.440 | +1.185 |
| O | 6 | 6.367 | -0.367 | -1.364 |

The nominal charges are oxidation states that were assumed with the composition, and not calculated, so they need not be this structure's. Against them the mean Bader charges are Ba +1.53 for +2 (77%), Mg +1.67 for +2 (84%), Zn +1.25 for +2 (62%), Cd +1.18 for +2 (59%) and O -1.36 for -2 (68%).

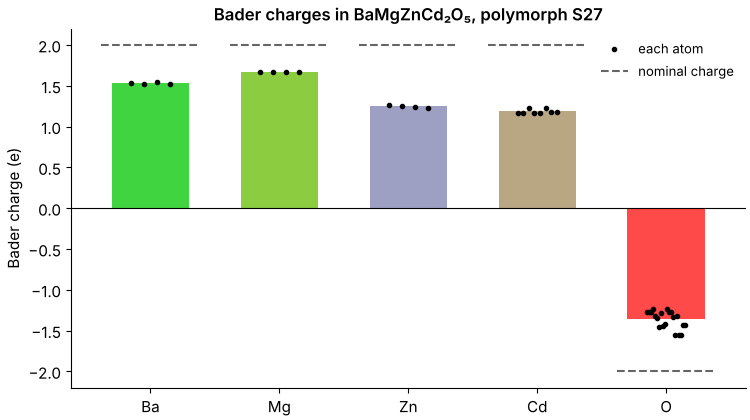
The Bader charge of each atom (dots) and each element's mean (bars), with the assumed nominal charges (dashed).

Neighbours are pairs with no third atom in the sphere that they span, and within 1.2 times either atom's nearest distance, with each distance scaled by the two covalent radii. A contact with under a fifth of the density of the densest one between the same elements is left out, as is one whose line dips twice. Along each pair's straight line the density of all electrons was interpolated, and its least value found. That lies close to the bond critical point of an unbent bond. It is low where closed shells touch, and higher where electrons are shared. Its place divides the distance into two radii.

| Pair | Distance (Å) | In the cell | Least density (e/Å³) | First radius (Å) | Second radius (Å) |
| --- | --- | --- | --- | --- | --- |
| Zn4–O18 | 1.962 | 1 | 0.612 | 0.96 | 1.00 |
| Zn2–O7 | 1.964 | 1 | 0.607 | 0.96 | 1.00 |
| Zn1–O6 | 1.968 | 1 | 0.597 | 0.96 | 1.00 |
| Zn3–O8 | 1.969 | 1 | 0.603 | 0.96 | 1.00 |
| Zn1–O8 | 1.996 | 2 | 0.564 | 0.98 | 1.02 |
| Zn2–O5 | 2.007 | 2 | 0.558 | 0.96 | 1.04 |
| Zn4–O20 | 2.010 | 2 | 0.555 | 0.98 | 1.03 |
| Zn3–O10 | 2.014 | 2 | 0.551 | 0.98 | 1.04 |
| Zn2–O8 | 2.116 | 1 | 0.432 | 1.04 | 1.08 |
| Zn1–O5 | 2.121 | 1 | 0.430 | 1.04 | 1.08 |
| Zn3–O7 | 2.125 | 1 | 0.425 | 1.04 | 1.08 |
| Zn4–O17 | 2.155 | 1 | 0.400 | 1.06 | 1.10 |
| Cd2–O14 | 2.200 | 1 | 0.471 | 1.14 | 1.06 |
| Cd8–O15 | 2.201 | 1 | 0.476 | 1.14 | 1.06 |
| Cd5–O19 | 2.204 | 1 | 0.475 | 1.15 | 1.06 |
| Cd4–O6 | 2.206 | 1 | 0.465 | 1.15 | 1.06 |
| Cd1–O9 | 2.208 | 1 | 0.471 | 1.15 | 1.06 |
| Cd7–O14 | 2.213 | 1 | 0.458 | 1.15 | 1.06 |
| Cd8–O16 | 2.244 | 1 | 0.432 | 1.17 | 1.08 |
| Cd4–O3 | 2.246 | 1 | 0.431 | 1.17 | 1.08 |
| Cd1–O2 | 2.248 | 1 | 0.429 | 1.17 | 1.08 |
| Cd5–O12 | 2.248 | 1 | 0.429 | 1.17 | 1.08 |
| Cd7–O13 | 2.248 | 1 | 0.428 | 1.17 | 1.08 |
| Cd3–O4 | 2.249 | 1 | 0.426 | 1.17 | 1.08 |
| Cd6–O11 | 2.249 | 2 | 0.425 | 1.17 | 1.08 |
| Cd2–O1 | 2.250 | 2 | 0.427 | 1.17 | 1.08 |
| Cd3–O4 | 2.250 | 1 | 0.425 | 1.17 | 1.08 |
| Cd7–O13 | 2.250 | 1 | 0.426 | 1.17 | 1.08 |
| Cd5–O12 | 2.251 | 1 | 0.426 | 1.17 | 1.08 |
| Cd1–O2 | 2.252 | 1 | 0.424 | 1.17 | 1.08 |
| Cd4–O3 | 2.252 | 1 | 0.425 | 1.17 | 1.08 |
| Cd8–O16 | 2.255 | 1 | 0.421 | 1.17 | 1.08 |
| Cd8–O13 | 2.273 | 2 | 0.411 | 1.18 | 1.09 |
| Cd2–O2 | 2.283 | 2 | 0.402 | 1.19 | 1.10 |
| Cd7–O16 | 2.286 | 2 | 0.397 | 1.19 | 1.10 |
| Cd1–O1 | 2.292 | 2 | 0.394 | 1.19 | 1.10 |
| Cd4–O4 | 2.328 | 2 | 0.361 | 1.21 | 1.12 |
| Cd6–O12 | 2.328 | 2 | 0.365 | 1.21 | 1.12 |
| Cd5–O11 | 2.336 | 2 | 0.354 | 1.21 | 1.12 |
| Cd3–O3 | 2.338 | 2 | 0.358 | 1.22 | 1.12 |
| Cd6–O4 | 2.454 | 2 | 0.275 | 1.28 | 1.18 |
| Cd3–O11 | 2.456 | 2 | 0.274 | 1.28 | 1.18 |
| Mg3–O15 | 1.970 | 2 | 0.363 | 0.87 | 1.10 |
| Mg1–O7 | 1.973 | 2 | 0.360 | 0.87 | 1.10 |
| Mg2–O18 | 1.975 | 2 | 0.359 | 0.85 | 1.13 |
| Mg3–O17 | 1.979 | 1 | 0.356 | 0.85 | 1.13 |
| Mg1–O9 | 1.982 | 1 | 0.346 | 0.87 | 1.11 |
| Mg4–O17 | 1.990 | 2 | 0.346 | 0.86 | 1.13 |
| Mg4–O19 | 1.993 | 1 | 0.336 | 0.88 | 1.12 |
| Mg2–O16 | 2.009 | 1 | 0.327 | 0.86 | 1.15 |
| Mg1–O10 | 2.147 | 1 | 0.235 | 0.92 | 1.22 |
| Mg3–O18 | 2.149 | 1 | 0.233 | 0.92 | 1.22 |
| Mg2–O15 | 2.167 | 1 | 0.225 | 0.93 | 1.24 |
| Mg4–O20 | 2.176 | 1 | 0.219 | 0.94 | 1.24 |
| Mg4–O20 | 2.325 | 1 | 0.153 | 0.98 | 1.35 |
| Mg2–O15 | 2.338 | 1 | 0.151 | 0.98 | 1.36 |
| Mg3–O18 | 2.354 | 1 | 0.144 | 0.99 | 1.37 |
| Mg1–O10 | 2.356 | 1 | 0.143 | 0.99 | 1.37 |
| Ba4–O12 | 2.783 | 2 | 0.191 | 1.50 | 1.28 |
| Ba1–O5 | 2.802 | 2 | 0.182 | 1.51 | 1.29 |
| Ba4–O20 | 2.802 | 2 | 0.183 | 1.51 | 1.29 |
| Ba2–O2 | 2.805 | 2 | 0.181 | 1.51 | 1.29 |
| Ba1–O3 | 2.807 | 2 | 0.181 | 1.52 | 1.29 |
| Ba1–O6 | 2.807 | 2 | 0.186 | 1.52 | 1.29 |
| Ba2–O10 | 2.807 | 2 | 0.181 | 1.52 | 1.29 |
| Ba3–O13 | 2.812 | 2 | 0.177 | 1.52 | 1.29 |
| Ba2–O9 | 2.821 | 2 | 0.183 | 1.52 | 1.30 |
| Ba4–O19 | 2.832 | 2 | 0.178 | 1.53 | 1.30 |
| Ba3–O1 | 2.837 | 2 | 0.170 | 1.53 | 1.31 |
| Ba3–O14 | 2.846 | 4 | 0.173 | 1.54 | 1.31 |
| Ba4–O19 | 2.864 | 2 | 0.168 | 1.55 | 1.32 |
| Ba2–O9 | 2.875 | 2 | 0.165 | 1.55 | 1.32 |
| Ba1–O6 | 2.886 | 2 | 0.160 | 1.56 | 1.33 |
| Mg3–Zn4 | 2.908 | 1 | 0.109 | 1.13 | 1.77 |
| Mg3–Zn4 | 2.909 | 1 | 0.111 | 1.13 | 1.77 |
| Cd7–Cd8 | 3.175 | 2 | 0.121 | 1.59 | 1.59 |
| Cd7–Cd8 | 3.179 | 2 | 0.120 | 1.59 | 1.59 |
| Cd4–Cd6 | 3.267 | 1 | 0.095 | 1.63 | 1.63 |
| Cd3–Cd5 | 3.282 | 1 | 0.093 | 1.64 | 1.64 |
| Cd3–Cd6 | 3.299 | 2 | 0.096 | 1.65 | 1.65 |
| Cd3–Cd6 | 3.300 | 2 | 0.096 | 1.65 | 1.65 |
| Ba1–Zn2 | 3.175 | 1 | 0.102 | 1.71 | 1.46 |
| Ba4–Zn4 | 3.186 | 1 | 0.102 | 1.69 | 1.50 |
| Ba2–Zn3 | 3.197 | 1 | 0.100 | 1.69 | 1.50 |
| Ba1–Zn1 | 3.459 | 2 | 0.072 | 1.80 | 1.66 |
| Ba1–Ba1 | 3.489 | 1 | 0.070 | 1.74 | 1.74 |
| Ba2–Ba2 | 3.489 | 1 | 0.070 | 1.74 | 1.74 |
| Ba3–Ba3 | 3.489 | 1 | 0.070 | 1.74 | 1.74 |
| Ba4–Ba4 | 3.489 | 1 | 0.070 | 1.74 | 1.74 |
| Ba4–Cd5 | 3.530 | 2 | 0.072 | 1.80 | 1.73 |
| Ba2–Cd1 | 3.533 | 2 | 0.072 | 1.80 | 1.73 |
| Ba4–Cd5 | 3.541 | 2 | 0.071 | 1.81 | 1.74 |
| Ba2–Cd1 | 3.549 | 2 | 0.070 | 1.81 | 1.74 |
| Ba1–Cd4 | 3.562 | 2 | 0.070 | 1.82 | 1.75 |
| Ba3–Cd2 | 3.574 | 4 | 0.068 | 1.82 | 1.75 |
| Ba1–Cd4 | 3.584 | 2 | 0.067 | 1.83 | 1.76 |

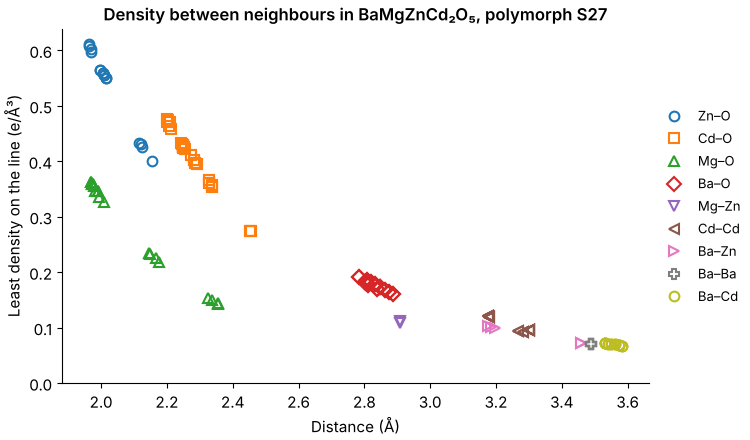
The least electron density on the straight line between each pair of neighbours, against their distance.

This is the density in e/Å³ along the densest contact of each pair of elements, against the share of the way from the first atom to the second.

| Share | Zn–O, 1.96 Å | Cd–O, 2.20 Å | Mg–O, 1.97 Å | Ba–O, 2.78 Å | Mg–Zn, 2.91 Å | Cd–Cd, 3.17 Å | Ba–Zn, 3.17 Å | Ba–Ba, 3.49 Å | Ba–Cd, 3.53 Å |
| --- | --- | --- | --- | --- | --- | --- | --- | --- | --- |
| 0.15 | 43.6 | 24.9 | 18.7 | 23.2 | 5.42 | 13.4 | 13.2 | 8.41 | 7.94 |
| 0.20 | 20.4 | 16.1 | 7.96 | 6.25 | 1.43 | 5.08 | 3.54 | 2.56 | 2.45 |
| 0.25 | 8.51 | 8.87 | 3.25 | 2.55 | 0.419 | 1.76 | 1.75 | 1.34 | 1.28 |
| 0.30 | 3.59 | 4.29 | 1.35 | 1.5 | 0.172 | 0.676 | 1 | 0.701 | 0.659 |
| 0.35 | 1.67 | 2.05 | 0.636 | 0.914 | 0.118 | 0.313 | 0.543 | 0.342 | 0.32 |
| 0.40 | 0.92 | 1.05 | 0.398 | 0.537 | 0.111 | 0.181 | 0.288 | 0.166 | 0.158 |
| 0.45 | 0.656 | 0.627 | 0.367 | 0.32 | 0.117 | 0.133 | 0.162 | 0.0903 | 0.0919 |
| 0.50 | 0.617 | 0.485 | 0.448 | 0.215 | 0.128 | 0.121 | 0.111 | 0.07 | 0.0728 |
| 0.55 | 0.715 | 0.499 | 0.619 | 0.192 | 0.148 | 0.133 | 0.103 | 0.0903 | 0.0798 |
| 0.60 | 0.955 | 0.636 | 0.908 | 0.241 | 0.188 | 0.182 | 0.128 | 0.166 | 0.111 |
| 0.65 | 1.38 | 0.934 | 1.38 | 0.375 | 0.281 | 0.314 | 0.195 | 0.342 | 0.188 |
| 0.70 | 2.06 | 1.47 | 2.1 | 0.656 | 0.517 | 0.678 | 0.362 | 0.7 | 0.394 |
| 0.75 | 3.1 | 2.36 | 3.21 | 1.23 | 1.24 | 1.76 | 0.829 | 1.34 | 1.02 |
| 0.80 | 4.55 | 3.76 | 4.76 | 2.34 | 3.84 | 5.08 | 2.51 | 2.56 | 3.15 |
| 0.85 | 6.4 | 5.65 | 6.72 | 4.3 | 13.8 | 13.4 | 9.65 | 8.41 | 9.96 |

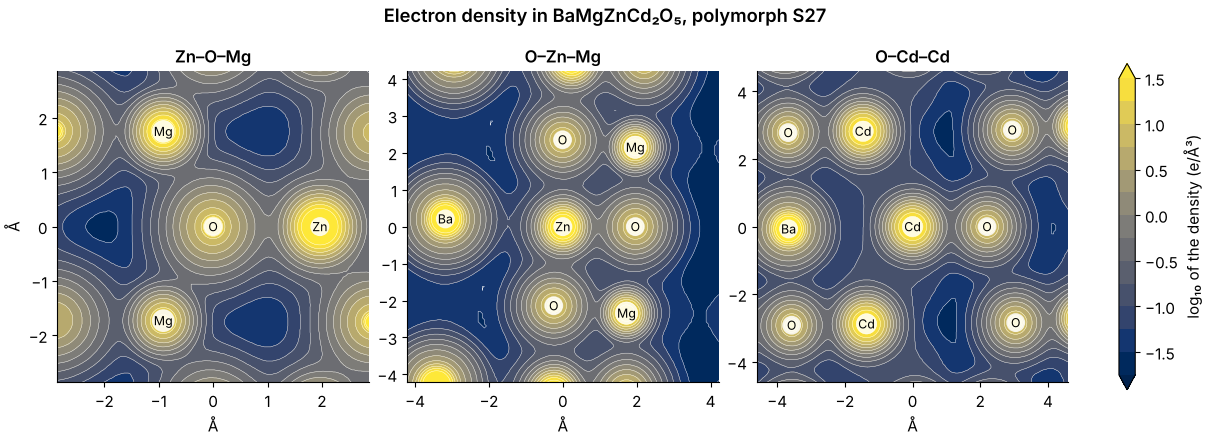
The density of all electrons in planes through Zn–O–Mg, O–Zn–Mg and O–Cd–Cd, with contours a quarter of a decade apart. Atoms within 0.35 Å of a plane are labelled.

The electron localisation function, ELF, is near 1 where electrons pair, 0.5 in a uniform gas, and near 0 between closed shells. It was found from the smooth valence orbitals on a grid of 24×28×210 points, so it is only qualitative near a nucleus, and means nothing inside the cores. These are its values along the same lines.

| Share | Zn–O | Cd–O | Mg–O | Ba–O | Mg–Zn | Cd–Cd | Ba–Zn | Ba–Ba | Ba–Cd |
| --- | --- | --- | --- | --- | --- | --- | --- | --- | --- |
| 0.25 | 0.03 | 0.05 | 0.08 | 0.88 | 0.02 | 0.22 | 0.90 | 0.91 | 0.90 |
| 0.30 | 0.08 | 0.12 | 0.20 | 0.89 | 0.04 | 0.23 | 0.88 | 0.85 | 0.83 |
| 0.35 | 0.13 | 0.19 | 0.37 | 0.86 | 0.06 | 0.15 | 0.79 | 0.69 | 0.61 |
| 0.40 | 0.16 | 0.20 | 0.53 | 0.71 | 0.07 | 0.09 | 0.50 | 0.31 | 0.22 |
| 0.45 | 0.16 | 0.17 | 0.66 | 0.38 | 0.08 | 0.07 | 0.18 | 0.05 | 0.06 |
| 0.50 | 0.23 | 0.14 | 0.74 | 0.13 | 0.10 | 0.07 | 0.06 | 0.02 | 0.04 |
| 0.55 | 0.44 | 0.25 | 0.79 | 0.09 | 0.10 | 0.07 | 0.06 | 0.05 | 0.05 |
| 0.60 | 0.66 | 0.48 | 0.83 | 0.23 | 0.10 | 0.09 | 0.09 | 0.30 | 0.09 |
| 0.65 | 0.79 | 0.70 | 0.85 | 0.52 | 0.11 | 0.15 | 0.13 | 0.69 | 0.13 |
| 0.70 | 0.82 | 0.81 | 0.86 | 0.75 | 0.16 | 0.23 | 0.18 | 0.85 | 0.21 |
| 0.75 | 0.80 | 0.81 | 0.83 | 0.83 | 0.15 | 0.22 | 0.20 | 0.91 | 0.26 |

| Pair | Mean ELF where the density is least |
| --- | --- |
| Zn–O | 0.18 |
| Cd–O | 0.14 |
| Mg–O | 0.54 |
| Ba–O | 0.08 |
| Mg–Zn | 0.08 |
| Cd–Cd | 0.06 |
| Ba–Zn | 0.05 |
| Ba–Ba | 0.02 |
| Ba–Cd | 0.04 |

Only the outer shell of Mg counts in this ELF, which raises it beside that element even where a bond is ionic. A high value there doesn't show covalent bonding.

Its maxima above 0.6 that lie over 0.45 Å from every nucleus mark bonding pairs, lone pairs, or the closed outer shell of an anion or a cation. One this close to a heavy atom can lie inside its core. In a void with almost no density the function is unreliable. Those over 0.5 Å beyond the nearest atom's covalent radius aren't listed. This is the highest beside each site.

| Nearest site | ELF | Fractional position | Distance (Å) | Next nearest | Its distance (Å) |
| --- | --- | --- | --- | --- | --- |
| Ba2 | 0.91 | 0.125 0.107 0.229 | 0.80 | O9 | 2.41 |
| Ba1 | 0.91 | 0.250 0.607 0.490 | 0.79 | O6 | 2.41 |
| Ba4 | 0.91 | 0.875 0.107 0.724 | 0.79 | O19 | 2.41 |
| Ba3 | 0.91 | 0.542 0.893 0.090 | 0.82 | O14 | 2.42 |
| O7 | 0.87 | 0.333 0.750 0.324 | 0.63 | Mg1 | 1.36 |
| O10 | 0.86 | 0.667 0.393 0.300 | 0.63 | Mg1 | 1.56 |
| O18 | 0.86 | 0.125 0.250 0.890 | 0.65 | Mg2 | 1.34 |
| O5 | 0.86 | 0.708 0.714 0.429 | 0.58 | Zn1 | 2.19 |
| O20 | 0.86 | 0.417 0.393 0.795 | 0.65 | Mg4 | 1.56 |
| O17 | 0.86 | 0.083 0.750 0.819 | 0.65 | Mg4 | 1.36 |
| O15 | 0.86 | 0.292 0.750 0.900 | 0.62 | Mg3 | 1.35 |
| O16 | 0.86 | 0.458 0.250 0.952 | 0.59 | Mg2 | 1.42 |
| O6 | 0.86 | 0.750 0.393 0.476 | 0.63 | Zn1 | 2.14 |
| O14 | 0.86 | 0.042 0.107 0.076 | 0.63 | Cd2 | 2.25 |
| O13 | 0.85 | 0.958 0.750 0.029 | 0.58 | Ba3 | 2.27 |
| O3 | 0.85 | 0.708 0.750 0.524 | 0.56 | Ba1 | 2.28 |
| O12 | 0.85 | 0.417 0.250 0.690 | 0.57 | Ba4 | 2.23 |
| O1 | 0.85 | 0.042 0.750 0.124 | 0.57 | Cd2 | 2.29 |
| O19 | 0.85 | 0.375 0.607 0.743 | 0.65 | Mg4 | 2.01 |
| O9 | 0.85 | 0.625 0.893 0.248 | 0.63 | Mg1 | 2.05 |
| O2 | 0.85 | 0.667 0.250 0.195 | 0.58 | Ba2 | 2.25 |
| O8 | 0.84 | 0.333 0.250 0.400 | 0.57 | Zn1 | 1.43 |
| O4 | 0.84 | 0.208 0.286 0.595 | 0.58 | Cd6 | 1.92 |
| O11 | 0.84 | 0.708 0.750 0.619 | 0.61 | Cd3 | 1.86 |

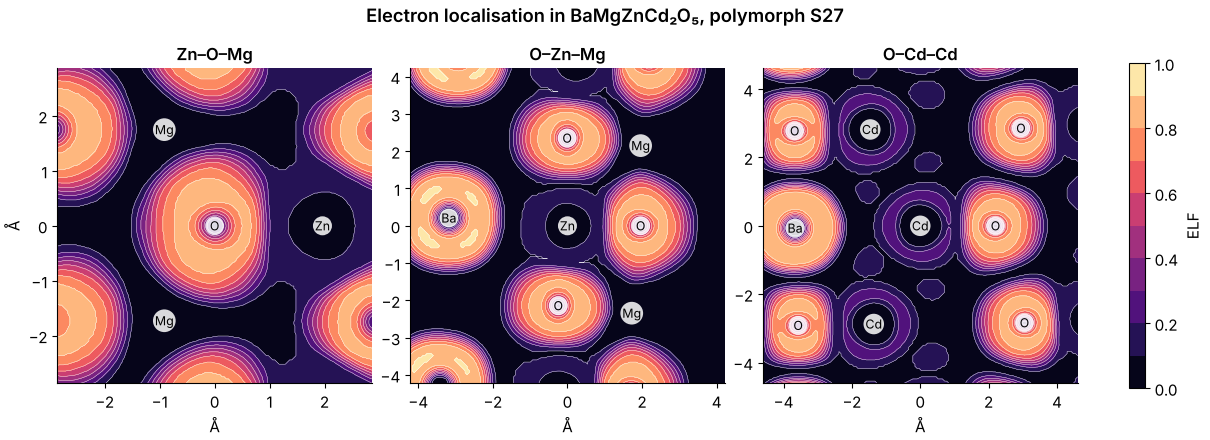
The electron localisation function of the valence electrons in planes through Zn–O–Mg, O–Zn–Mg and O–Cd–Cd. Atoms within 0.35 Å of a plane are labelled, and values inside their cores mean nothing. Any specks or ragged edges where the density is low are numerical noise.

VASP averages an electron's electrostatic energy in the smooth density over a small sphere round each nucleus. Between atoms of one element, a lower energy tends to bind the core electrons more tightly. It isn't a core level, which also feels exchange and correlation, and the true shape of the atom's own shells inside its sphere. So calculated core levels can split by more or less. These are VASP's values in eV, with the atoms in order of atomic number.

```
 average (electrostatic) potential at core
       1-118.2540       2-118.2758       3-118.1145       4-118.5990       5-118.0274
       6-117.5402       7-118.1666       8-118.5193       9-117.3298      10-117.9693
      11-118.5778      12-118.1188      13-118.3849      14-117.5928      15-117.9943
      16-118.4282      17-117.8463      18-118.0656      19-117.2817      20-117.9198
      21 -37.3917      22 -37.6727      23 -37.4925      24 -37.3912      25 -67.1145
      26 -67.2517      27 -67.3319      28 -67.2571      29 -71.0081      30 -71.0072
      31 -70.9418      32 -71.1738      33 -71.1650      34 -70.9245      35 -71.1003
      36 -71.0381      37 -86.2643      38 -86.3636      39 -86.4909      40 -86.2254
```

| Site | Energy at the core (eV) | Below the element's mean (eV) | Madelung potential of the Bader charges (V) | Of the nominal charges (V) |
| --- | --- | --- | --- | --- |
| Ba1 | -86.264 | -0.07 | -12.90 | -17.49 |
| Ba2 | -86.364 | +0.03 | -12.65 | -17.88 |
| Ba3 | -86.491 | +0.15 | -12.77 | -17.29 |
| Ba4 | -86.225 | -0.11 | -12.75 | -17.80 |
| Mg1 | -37.392 | -0.10 | -19.58 | -25.80 |
| Mg2 | -37.673 | +0.19 | -19.27 | -24.67 |
| Mg3 | -37.492 | +0.01 | -19.40 | -24.81 |
| Mg4 | -37.391 | -0.10 | -19.54 | -25.64 |
| Zn1 | -67.115 | -0.12 | -16.39 | -25.24 |
| Zn2 | -67.252 | +0.01 | -16.04 | -24.32 |
| Zn3 | -67.332 | +0.09 | -15.72 | -24.43 |
| Zn4 | -67.257 | +0.02 | -15.56 | -24.70 |
| Cd1 | -71.008 | -0.04 | -13.29 | -21.44 |
| Cd2 | -71.007 | -0.04 | -13.30 | -21.50 |
| Cd3 | -70.942 | -0.10 | -14.07 | -20.86 |
| Cd4 | -71.174 | +0.13 | -13.19 | -20.91 |
| Cd5 | -71.165 | +0.12 | -13.19 | -20.81 |
| Cd6 | -70.924 | -0.12 | -14.14 | -20.90 |
| Cd7 | -71.100 | +0.06 | -13.40 | -21.23 |
| Cd8 | -71.038 | -0.01 | -13.28 | -20.93 |
| O1 | -118.254 | +0.20 | +13.02 | +21.39 |
| O2 | -118.276 | +0.23 | +13.11 | +21.50 |
| O3 | -118.115 | +0.06 | +12.89 | +21.34 |
| O4 | -118.599 | +0.55 | +12.55 | +22.47 |
| O5 | -118.027 | -0.02 | +13.99 | +21.60 |
| O6 | -117.540 | -0.51 | +13.69 | +20.16 |
| O7 | -118.167 | +0.12 | +17.00 | +22.80 |
| O8 | -118.519 | +0.47 | +14.10 | +22.83 |
| O9 | -117.330 | -0.72 | +15.12 | +19.57 |
| O10 | -117.969 | -0.08 | +15.70 | +21.08 |
| O11 | -118.578 | +0.53 | +12.48 | +22.42 |
| O12 | -118.119 | +0.07 | +12.92 | +21.48 |
| O13 | -118.385 | +0.33 | +13.28 | +21.79 |
| O14 | -117.593 | -0.46 | +13.29 | +19.86 |
| O15 | -117.994 | -0.06 | +18.32 | +22.54 |
| O16 | -118.428 | +0.38 | +14.44 | +22.48 |
| O17 | -117.846 | -0.20 | +18.34 | +22.37 |
| O18 | -118.066 | +0.02 | +18.70 | +22.89 |
| O19 | -117.282 | -0.77 | +14.99 | +19.71 |
| O20 | -117.920 | -0.13 | +15.77 | +21.08 |

The Madelung potentials are Ewald sums over point charges at the other nuclei. A higher one binds electrons more tightly, but it leaves out the atom's own charge and the shapes of its neighbours, so it need not follow small shifts. Their energy, E = ½ Σ qV, is -10.26 eV per atom with the Bader charges and -21.75 with the nominal ones.

## Thermal expansion and heat capacity of polymorph S27

The phonons here are calculated in the learned interatomic potential that was used for the structure search.

A harmonic crystal doesn't expand. A real one does because its frequencies change with strain, so that straining it can lower the phonons' free energy at the cost of some elastic energy. Two routes are taken. The first expands to first order about the static structure, which gives every direction. The second finds the least of the free energy over several volumes, which also gives the bulk modulus against temperature, but it keeps the static shape of the cell at each volume. Neither includes the change of frequency that the phonons' own amplitudes bring.

### Polymorph S27

The structure (Cm, 40 atoms) was taken from DFT and relaxed again in the learned potential, since phonons need a structure at rest in the forces that are used. Its volume went from 13.691 to 13.622 Å³ per atom, a change of −0.5%, and the furthest that an atom moved within the cell was 0.033 Å. The conventional cell is then a = 69.636, b = 3.473 and c = 4.506 Å, with α = 90.0°, β = 90.0° and γ = 90.0°.

The force constants come from moving each of the 40 atoms of the primitive cell by ±0.02 Å along three axes, in a supercell of 3240 atoms whose shortest repeat is 36.4 Å. On a mesh of 18×14×2 wave vectors, which avoids Γ, the frequencies reach 20.05 THz and average 8.29 THz. The lowest is 0.26 THz, so none is imaginary.

The mesh's modes are spread as follows, per atom of the crystal. Each mode is divided among the elements by their shares of its kinetic energy.

| Frequency (THz) | All | O | Mg | Zn | Cd | Ba |
| --- | --- | --- | --- | --- | --- | --- |
| 0.00 to 0.67 | 0.0023 | 0.0003 | 0.0001 | 0.0004 | 0.0009 | 0.0006 |
| 0.67 to 1.34 | 0.0173 | 0.0022 | 0.0006 | 0.0024 | 0.0075 | 0.0047 |
| 1.34 to 2.01 | 0.0980 | 0.0059 | 0.0016 | 0.0058 | 0.0279 | 0.0568 |
| 2.01 to 2.67 | 0.1679 | 0.0104 | 0.0032 | 0.0168 | 0.0580 | 0.0795 |
| 2.67 to 3.34 | 0.2698 | 0.0188 | 0.0056 | 0.0349 | 0.1455 | 0.0650 |
| 3.34 to 4.01 | 0.2313 | 0.0223 | 0.0084 | 0.0475 | 0.1090 | 0.0441 |
| 4.01 to 4.68 | 0.1590 | 0.0248 | 0.0097 | 0.0330 | 0.0670 | 0.0245 |
| 4.68 to 5.35 | 0.1585 | 0.0287 | 0.0099 | 0.0345 | 0.0747 | 0.0108 |
| 5.35 to 6.02 | 0.1378 | 0.0346 | 0.0113 | 0.0245 | 0.0608 | 0.0066 |
| 6.02 to 6.68 | 0.1153 | 0.0564 | 0.0203 | 0.0273 | 0.0088 | 0.0026 |
| 6.68 to 7.35 | 0.1204 | 0.0774 | 0.0201 | 0.0171 | 0.0043 | 0.0016 |
| 7.35 to 8.02 | 0.1101 | 0.0747 | 0.0176 | 0.0130 | 0.0040 | 0.0007 |
| 8.02 to 8.69 | 0.1199 | 0.0861 | 0.0205 | 0.0088 | 0.0041 | 0.0004 |
| 8.69 to 9.36 | 0.1280 | 0.0938 | 0.0221 | 0.0065 | 0.0052 | 0.0004 |
| 9.36 to 10.03 | 0.1278 | 0.0986 | 0.0191 | 0.0045 | 0.0052 | 0.0003 |
| 10.03 to 10.69 | 0.1010 | 0.0803 | 0.0149 | 0.0028 | 0.0028 | 0.0002 |
| 10.69 to 11.36 | 0.0840 | 0.0664 | 0.0136 | 0.0022 | 0.0017 | 0.0001 |
| 11.36 to 12.03 | 0.0860 | 0.0695 | 0.0125 | 0.0024 | 0.0015 | 0.0002 |
| 12.03 to 12.70 | 0.0834 | 0.0658 | 0.0132 | 0.0023 | 0.0020 | 0.0001 |
| 12.70 to 13.37 | 0.0964 | 0.0799 | 0.0112 | 0.0028 | 0.0024 | 0.0001 |
| 13.37 to 14.04 | 0.0800 | 0.0677 | 0.0085 | 0.0016 | 0.0021 | 0.0001 |
| 14.04 to 14.70 | 0.0827 | 0.0742 | 0.0053 | 0.0016 | 0.0016 | 0.0001 |
| 14.70 to 15.37 | 0.0628 | 0.0560 | 0.0040 | 0.0021 | 0.0007 | 0.0001 |
| 15.37 to 16.04 | 0.0664 | 0.0599 | 0.0040 | 0.0017 | 0.0007 | 0.0001 |
| 16.04 to 16.71 | 0.1256 | 0.1093 | 0.0143 | 0.0013 | 0.0007 | 0.0001 |
| 16.71 to 17.38 | 0.0927 | 0.0783 | 0.0129 | 0.0008 | 0.0006 | 0.0001 |
| 17.38 to 18.05 | 0.0426 | 0.0343 | 0.0070 | 0.0010 | 0.0003 | 0.0001 |
| 18.05 to 18.71 | 0.0198 | 0.0144 | 0.0049 | 0.0004 | 0.0001 | 0.0000 |
| 18.71 to 19.38 | 0.0092 | 0.0063 | 0.0027 | 0.0001 | 0.0001 | 0.0000 |
| 19.38 to 20.05 | 0.0040 | 0.0027 | 0.0012 | 0.0001 | 0.0000 | 0.0000 |

#### Heat capacity and entropy

With x = hν/kT, a mode adds k·x²eˣ/(eˣ − 1)² to the heat capacity, k[x/(eˣ − 1) − ln(1 − e⁻ˣ)] to the entropy, and hν/2 + kT ln(1 − e⁻ˣ) to the free energy. These are averaged over the mesh, and given per atom. The mean square frequency is 92.01 THz², which corresponds to a Debye temperature of (h/k)·√(5⟨ν²⟩/3) = 594 K.

| T (K) | Free energy (meV) | Energy (meV) | Entropy (k) | Cv (k) | Cv (J/(g K)) |
| --- | --- | --- | --- | --- | --- |
| 0 | 51.44 | 51.44 | 0.0000 | 0.0000 | 0.0000 |
| 30 | 51.39 | 51.58 | 0.0751 | 0.2127 | 0.0333 |
| 40 | 51.29 | 51.84 | 0.1595 | 0.3839 | 0.0600 |
| 50 | 51.11 | 52.25 | 0.2637 | 0.5557 | 0.0869 |
| 75 | 50.22 | 53.87 | 0.5646 | 0.9442 | 0.1476 |
| 100 | 48.66 | 56.27 | 0.8827 | 1.2737 | 0.1991 |
| 125 | 46.42 | 59.32 | 1.1977 | 1.5525 | 0.2427 |
| 150 | 43.51 | 62.93 | 1.5021 | 1.7856 | 0.2792 |
| 200 | 35.80 | 71.42 | 2.0670 | 2.1351 | 0.3338 |
| 250 | 25.79 | 81.16 | 2.5702 | 2.3678 | 0.3702 |
| 300 | 13.73 | 91.72 | 3.0166 | 2.5241 | 0.3946 |
| 350 | −0.14 | 102.84 | 3.4142 | 2.6316 | 0.4114 |
| 400 | −15.63 | 114.35 | 3.7709 | 2.7078 | 0.4233 |
| 450 | −32.58 | 126.14 | 4.0932 | 2.7633 | 0.4320 |
| 500 | −50.86 | 138.14 | 4.3866 | 2.8047 | 0.4385 |
| 600 | −90.95 | 162.58 | 4.9034 | 2.8611 | 0.4473 |
| 700 | −135.16 | 187.39 | 5.3472 | 2.8964 | 0.4528 |
| 800 | −182.95 | 212.46 | 5.7356 | 2.9199 | 0.4565 |
| 900 | −233.89 | 237.70 | 6.0805 | 2.9363 | 0.4590 |
| 1000 | −287.64 | 263.05 | 6.3906 | 2.9481 | 0.4609 |

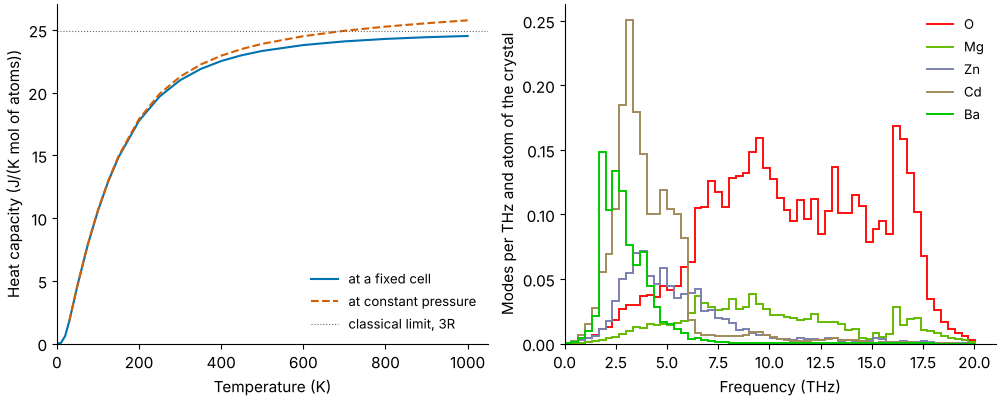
The lattice's heat capacity in S27 (left), and the density of the phonons from which it comes, divided among the elements by their shares of each mode's kinetic energy (right).

#### Stiffness

The cell was strained by ±0.6% in each of the six Voigt directions, with shears as engineering strains, and its atoms were relaxed each time. x, y and z are the Cartesian axes in which the conventional cell's unit vectors are a = (1.000, 0.000, 0.000), b = (0.000, 1.000, 0.000), c = (0.000, 0.000, 1.000). Stresses are in GPa, and positive in tension.

| Strain | xx | yy | zz | yz | xz | xy | Energy (meV/atom) | Largest shift (Å) |
| --- | --- | --- | --- | --- | --- | --- | --- | --- |
| +xx | 1.259 | 0.518 | 0.680 | 0.000 | 0.000 | 0.000 | 0.324 | 0.008 |
| −xx | −1.307 | −0.553 | −0.694 | 0.000 | 0.001 | 0.000 | 0.332 | 0.008 |
| +yy | 0.524 | 1.043 | 0.537 | 0.000 | 0.001 | 0.000 | 0.268 | 0.009 |
| −yy | −0.548 | −1.076 | −0.548 | 0.000 | −0.001 | 0.000 | 0.274 | 0.008 |
| +zz | 0.678 | 0.532 | 0.666 | 0.000 | −0.001 | 0.000 | 0.171 | 0.024 |
| −zz | −0.697 | −0.552 | −0.710 | 0.000 | −0.002 | 0.000 | 0.179 | 0.041 |
| +yz | −0.001 | 0.001 | −0.004 | 0.380 | 0.000 | 0.000 | 0.098 | 0.005 |
| −yz | −0.001 | 0.001 | −0.004 | −0.380 | 0.000 | 0.000 | 0.098 | 0.005 |
| +xz | 0.002 | −0.002 | −0.001 | 0.000 | 0.415 | 0.000 | 0.107 | 0.007 |
| −xz | 0.003 | −0.003 | −0.002 | 0.000 | −0.415 | 0.000 | 0.106 | 0.007 |
| +xy | −0.003 | −0.001 | 0.000 | 0.000 | 0.000 | 0.215 | 0.055 | 0.017 |
| −xy | −0.003 | −0.001 | 0.000 | 0.000 | 0.000 | −0.215 | 0.055 | 0.017 |

Each column of the stiffness is the difference between two such stresses over 0.012. So C₁₁ = (1.259 − (−1.307))/0.012 = 213.9 GPa. Making the matrix symmetric and giving it the relaxed structure's symmetry changes no entry by more than 0.1 GPa.

| C (GPa) | xx | yy | zz | yz | xz | xy |
| --- | --- | --- | --- | --- | --- | --- |
| xx | 213.9 | 89.3 | 114.6 | 0.0 | −0.1 | 0.0 |
| yy | 89.3 | 176.6 | 90.4 | 0.0 | 0.2 | 0.0 |
| zz | 114.6 | 90.4 | 114.7 | 0.0 | 0.1 | 0.0 |
| yz | 0.0 | 0.0 | 0.0 | 63.4 | 0.0 | 0.0 |
| xz | −0.1 | 0.2 | 0.1 | 0.0 | 69.2 | 0.0 |
| xy | 0.0 | 0.0 | 0.0 | 0.0 | 0.0 | 35.8 |

Its least eigenvalue is 31.2 GPa, so it resists every strain. Its inverse is the compliance S, and one over the sum of S's upper left nine entries is the static bulk modulus under even pressure, 109.4 GPa.

#### Grüneisen parameters

The force constants were calculated again in each of the twelve strained cells. A mode with eigenvector e and angular frequency ω then has γᵢ = −⟨e|∂D/∂εᵢ|e⟩/(2ω²) = −∂ln ω/∂εᵢ, where D is the dynamical matrix, and its volume parameter is the mean of γ along x, y and z. The optical modes at Γ are these. Each tensor is given the relaxed structure's symmetry, since a supercell can have less. Modes within 0.005 THz share their mean. No separate long-range electric term is added to the phonons, so the splitting of longitudinal from transverse optical modes is missing at Γ and rough near it.

| Mode | THz | Mostly | γ xx | γ yy | γ zz | γ volume |
| --- | --- | --- | --- | --- | --- | --- |
| 4 | 0.60 | Cd 56% | −0.07 | −1.60 | −2.05 | −1.24 |
| 5 | 0.74 | Ba 26% | 3.18 | 3.94 | 1.52 | 2.88 |
| 6 | 0.85 | Cd 56% | −1.07 | 0.88 | 0.19 | 0.00 |
| 7 | 0.98 | Ba 29% | −0.71 | 0.60 | −0.55 | −0.22 |
| 8 | 1.17 | Cd 52% | 1.11 | 0.59 | −0.67 | 0.34 |
| 9 | 1.30 | Cd 30% | −3.58 | 3.33 | 0.66 | 0.14 |
| 10 | 1.47 | O 29% | −5.17 | 1.88 | 0.54 | −0.92 |
| 11 | 1.54 | Cd 58% | 2.67 | 1.64 | 0.50 | 1.60 |
| 12 | 1.59 | Ba 53% | −0.77 | 1.49 | 0.65 | 0.46 |
| 13 | 1.71 | Ba 31% | 3.72 | 1.88 | 0.19 | 1.93 |
| 14 | 1.81 | Cd 39% | 0.32 | 2.50 | 1.60 | 1.47 |
| 15 | 1.88 | Cd 33% | −0.13 | 1.06 | −1.86 | −0.31 |
| 16 | 1.95 | Ba 37% | 0.84 | 2.10 | 1.07 | 1.33 |
| 17 | 2.19 | Ba 55% | 1.93 | 3.47 | 1.78 | 2.39 |
| 18 | 2.26 | Ba 60% | −0.06 | 2.52 | 1.50 | 1.32 |
| 19 | 2.36 | Cd 48% | 2.90 | 3.60 | 2.12 | 2.87 |
| 20 | 2.37 | Ba 43% | 0.02 | 2.50 | −1.22 | 0.43 |
| 21 | 2.51 | Zn 59% | 0.28 | 1.78 | 0.67 | 0.91 |
| 22 | 2.59 | Ba 45% | −1.52 | 6.47 | 6.70 | 3.88 |
| 23 | 2.72 | Zn 35% | 1.66 | 2.68 | −7.58 | −1.08 |
| 24 | 2.82 | Zn 31% | −0.27 | −1.08 | −1.26 | −0.87 |
| 25 | 2.86 | Ba 52% | 2.42 | 2.19 | −1.36 | 1.08 |
| 26 | 2.93 | Cd 51% | 1.43 | 1.82 | 0.88 | 1.38 |
| 27 | 2.93 | Cd 72% | 1.43 | 1.82 | 0.88 | 1.38 |
| 28 | 3.00 | Cd 83% | 0.40 | −0.90 | −0.52 | −0.34 |
| 29 | 3.03 | Cd 54% | 0.22 | 2.16 | 0.76 | 1.05 |
| 30 | 3.05 | Cd 75% | −1.79 | −0.80 | 0.48 | −0.71 |
| 31 | 3.08 | Cd 86% | 1.16 | 0.28 | 0.30 | 0.58 |
| 32 | 3.21 | Cd 42% | 3.55 | 1.86 | 0.35 | 1.92 |
| 33 | 3.56 | O 80% | −3.71 | 2.57 | 3.18 | 0.68 |
| 34 | 3.57 | O 55% | 6.80 | 5.16 | −31.40 | −6.48 |
| 35 | 3.64 | Cd 75% | 1.09 | 1.69 | −1.49 | 0.43 |
| 36 | 3.76 | Zn 73% | 0.81 | 1.26 | −3.12 | −0.35 |
| 37 | 3.80 | O 67% | −0.59 | 2.30 | −1.63 | 0.03 |
| 38 | 3.80 | O 51% | −0.59 | 2.30 | −1.63 | 0.03 |
| 39 | 3.80 | O 72% | −0.59 | 2.30 | −1.63 | 0.03 |
| 40 | 4.02 | Cd 58% | 1.45 | 1.68 | −2.54 | 0.20 |
| 41 | 4.20 | Cd 77% | 0.67 | 0.97 | −1.61 | 0.01 |
| 42 | 4.28 | Cd 44% | 2.41 | 1.98 | −2.92 | 0.49 |
| 43 | 4.30 | Cd 58% | 2.04 | 1.70 | −5.16 | −0.47 |
| 44 | 4.40 | Cd 41% | 2.95 | 2.15 | −10.87 | −1.93 |
| 45 | 4.47 | Cd 59% | 2.52 | 1.87 | −1.87 | 0.84 |
| 46 | 4.50 | Cd 44% | 2.49 | 1.82 | −0.40 | 1.31 |
| 47 | 4.58 | Cd 65% | 1.23 | 1.06 | −5.88 | −1.19 |
| 48 | 4.83 | Cd 87% | 0.70 | 0.73 | −0.02 | 0.47 |
| 49 | 4.89 | Cd 67% | 2.14 | 1.64 | −0.67 | 1.04 |
| 50 | 4.93 | Zn 84% | −0.21 | −0.49 | 1.90 | 0.40 |
| 51 | 4.97 | Cd 37% | 3.55 | 2.72 | −10.67 | −1.47 |
| 52 | 5.11 | Cd 73% | 2.18 | 1.48 | −0.63 | 1.01 |
| 53 | 5.20 | Zn 53% | 1.32 | 1.39 | −4.94 | −0.74 |
| 54 | 5.27 | Mg 27% | 3.02 | 2.12 | −4.33 | 0.27 |
| 55 | 5.57 | O 84% | −0.51 | 2.04 | 3.64 | 1.73 |
| 56 | 5.60 | O 59% | 1.25 | 1.94 | −4.83 | −0.55 |
| 57 | 5.74 | O 77% | 0.65 | 1.94 | −1.89 | 0.23 |
| 58 | 6.06 | Zn 68% | 1.25 | 0.99 | 1.28 | 1.18 |
| 59 | 6.53 | Zn 50% | 1.18 | 1.88 | 1.24 | 1.43 |
| 60 | 6.68 | Mg 64% | 2.41 | 2.19 | −4.33 | 0.09 |
| 61 | 6.77 | Mg 40% | 2.04 | 1.81 | −3.22 | 0.21 |
| 62 | 6.88 | O 90% | 4.51 | 3.50 | −0.41 | 2.53 |
| 63 | 6.95 | O 89% | 5.84 | 4.52 | −1.06 | 3.10 |
| 64 | 7.13 | Mg 45% | 0.49 | −0.28 | 1.86 | 0.69 |
| 65 | 7.15 | Mg 46% | 0.66 | −0.31 | 1.99 | 0.78 |
| 66 | 7.18 | O 59% | 1.56 | 1.89 | −4.33 | −0.29 |
| 67 | 7.59 | O 78% | 0.79 | 1.72 | −1.86 | 0.22 |
| 68 | 7.89 | O 75% | 0.96 | 1.36 | −3.78 | −0.49 |
| 69 | 7.95 | Mg 49% | 1.10 | 1.00 | 1.31 | 1.14 |
| 70 | 8.01 | O 89% | 4.54 | 2.30 | −1.19 | 1.88 |
| 71 | 8.30 | O 81% | 4.21 | 1.17 | −1.27 | 1.37 |
| 72 | 8.38 | Mg 82% | 3.66 | 2.83 | −8.39 | −0.63 |
| 73 | 8.57 | O 96% | 3.34 | 2.19 | 0.52 | 2.02 |
| 74 | 9.06 | Mg 52% | 1.84 | 1.89 | 0.54 | 1.43 |
| 75 | 9.29 | Mg 44% | 1.66 | 0.90 | 0.88 | 1.15 |
| 76 | 9.30 | Mg 54% | 1.66 | 0.90 | 0.88 | 1.15 |
| 77 | 9.57 | O 96% | 3.49 | 2.20 | 0.51 | 2.06 |
| 78 | 9.73 | O 96% | 2.35 | 3.22 | 0.13 | 1.90 |
| 79 | 9.96 | O 67% | 1.97 | 2.59 | 0.47 | 1.68 |
| 80 | 10.26 | O 93% | 3.11 | 1.17 | 0.06 | 1.45 |
| 81 | 10.36 | O 92% | 3.19 | 0.94 | −0.13 | 1.34 |
| 82 | 10.57 | O 48% | 1.52 | 2.31 | 0.40 | 1.41 |
| 83 | 10.72 | O 91% | 2.16 | 2.79 | 0.02 | 1.66 |
| 84 | 11.57 | O 97% | 2.16 | 2.42 | −0.07 | 1.50 |
| 85 | 11.74 | O 89% | 0.01 | −0.04 | 7.25 | 2.41 |
| 86 | 11.98 | O 89% | 0.88 | 1.92 | 1.29 | 1.36 |
| 87 | 12.09 | O 91% | 0.29 | −0.04 | 6.79 | 2.35 |
| 88 | 12.11 | O 90% | 0.24 | 0.22 | 4.47 | 1.64 |
| 89 | 12.28 | O 83% | 2.83 | 2.68 | 1.91 | 2.47 |
| 90 | 12.31 | O 92% | 0.19 | 0.11 | 6.63 | 2.31 |
| 91 | 12.36 | O 86% | 1.70 | 2.24 | 0.20 | 1.38 |
| 92 | 12.62 | O 93% | 0.82 | 1.38 | 1.32 | 1.17 |
| 93 | 12.74 | O 94% | 0.81 | 0.99 | 1.01 | 0.94 |
| 94 | 12.94 | O 94% | 1.56 | 1.86 | −0.30 | 1.04 |
| 95 | 13.02 | O 92% | 1.34 | 1.66 | −1.77 | 0.41 |
| 96 | 13.19 | O 87% | 2.36 | 2.26 | 2.11 | 2.24 |
| 97 | 13.38 | O 84% | 1.37 | 1.86 | 0.24 | 1.16 |
| 98 | 13.39 | O 84% | 2.32 | 2.13 | 2.14 | 2.20 |
| 99 | 13.49 | O 88% | 1.45 | 1.95 | −0.15 | 1.09 |
| 100 | 13.65 | O 98% | 1.07 | 1.15 | −2.28 | −0.02 |
| 101 | 13.77 | O 91% | 0.91 | 0.88 | −0.85 | 0.31 |
| 102 | 13.98 | O 95% | 0.22 | 0.11 | 5.19 | 1.84 |
| 103 | 14.46 | O 91% | 2.44 | 1.64 | 1.70 | 1.93 |
| 104 | 14.48 | O 95% | 0.25 | 0.26 | 4.87 | 1.79 |
| 105 | 14.50 | O 94% | 0.30 | 0.16 | 4.28 | 1.58 |
| 106 | 14.55 | O 95% | 0.29 | 0.12 | 4.79 | 1.73 |
| 107 | 15.24 | O 86% | 2.08 | 2.06 | 0.44 | 1.52 |
| 108 | 15.71 | O 86% | 2.76 | 1.75 | 0.65 | 1.72 |
| 109 | 16.10 | O 67% | 2.58 | 1.94 | 1.50 | 2.01 |
| 110 | 16.18 | O 96% | 2.70 | 1.46 | 0.66 | 1.61 |
| 111 | 16.65 | O 95% | 2.06 | 1.44 | 0.74 | 1.41 |
| 112 | 16.82 | O 61% | 2.73 | 1.69 | 1.59 | 2.00 |
| 113 | 16.99 | O 66% | 2.53 | 1.75 | 1.33 | 1.87 |
| 114 | 17.08 | O 88% | 2.84 | 1.31 | 0.62 | 1.59 |
| 115 | 17.28 | O 72% | 2.79 | 1.55 | 1.62 | 1.99 |
| 116 | 17.65 | O 91% | 3.16 | 1.18 | 0.72 | 1.69 |
| 117 | 17.72 | O 87% | 2.59 | 1.56 | 0.61 | 1.58 |
| 118 | 18.45 | O 75% | 2.59 | 1.42 | 0.58 | 1.53 |
| 119 | 18.90 | O 72% | 2.26 | 1.46 | 0.67 | 1.46 |
| 120 | 20.17 | O 68% | 1.17 | 1.50 | 0.66 | 1.11 |

Over the whole mesh, with the branches numbered by frequency at each wave vector:

| Branch | Range (THz) | Mean γ | Its standard deviation | Heat capacity at 300 K (k) | Mostly |
| --- | --- | --- | --- | --- | --- |
| 1 | 0.26 to 2.28 | 5.72 | 8.67 | 0.994 | Ba 58% |
| 2 | 0.37 to 2.29 | 2.73 | 1.17 | 0.993 | Ba 62% |
| 3 | 0.60 to 2.34 | 2.65 | 0.96 | 0.993 | Ba 64% |
| 4 | 0.68 to 2.35 | 2.53 | 0.92 | 0.992 | Ba 66% |
| 5 | 0.71 to 2.56 | 2.23 | 1.39 | 0.991 | Ba 44% |
| 6 | 0.91 to 2.64 | 1.89 | 0.89 | 0.989 | Ba 47% |
| 7 | 1.10 to 2.74 | 1.91 | 1.04 | 0.989 | Ba 44% |
| 8 | 1.16 to 2.79 | 2.04 | 0.96 | 0.988 | Ba 50% |
| 9 | 1.35 to 2.86 | 1.80 | 0.95 | 0.987 | Ba 43% |
| 10 | 1.42 to 3.01 | 1.79 | 1.03 | 0.986 | Cd 42% |
| 11 | 1.49 to 3.20 | 1.62 | 0.84 | 0.985 | Cd 48% |
| 12 | 1.56 to 3.22 | 1.71 | 0.73 | 0.985 | Cd 53% |
| 13 | 1.85 to 3.28 | 1.46 | 0.90 | 0.984 | Cd 53% |
| 14 | 1.91 to 3.32 | 1.68 | 0.63 | 0.983 | Cd 55% |
| 15 | 2.01 to 3.35 | 1.70 | 0.65 | 0.982 | Cd 55% |
| 16 | 2.06 to 3.40 | 1.65 | 0.80 | 0.982 | Cd 56% |
| 17 | 2.22 to 3.46 | 1.60 | 0.90 | 0.981 | Cd 52% |
| 18 | 2.24 to 3.47 | 1.62 | 1.07 | 0.980 | Cd 51% |
| 19 | 2.39 to 3.53 | 1.61 | 1.29 | 0.980 | Cd 50% |
| 20 | 2.42 to 3.60 | 1.50 | 0.87 | 0.979 | Cd 56% |
| 21 | 2.56 to 3.64 | 1.52 | 0.75 | 0.978 | Cd 55% |
| 22 | 2.67 to 3.69 | 1.38 | 1.08 | 0.977 | Cd 54% |
| 23 | 2.70 to 3.73 | 1.49 | 0.65 | 0.976 | Cd 53% |
| 24 | 2.76 to 3.82 | 1.52 | 0.82 | 0.975 | Cd 52% |
| 25 | 2.90 to 3.90 | 1.38 | 0.75 | 0.974 | Cd 51% |
| 26 | 2.95 to 3.97 | 1.44 | 0.72 | 0.974 | Cd 57% |
| 27 | 2.97 to 3.97 | 1.40 | 0.96 | 0.972 | Cd 47% |
| 28 | 3.02 to 4.03 | 1.54 | 0.97 | 0.971 | Cd 41% |
| 29 | 3.04 to 4.25 | 1.15 | 1.04 | 0.970 | Cd 40% |
| 30 | 3.09 to 4.41 | 1.07 | 0.49 | 0.969 | Cd 47% |
| 31 | 3.13 to 4.42 | 1.34 | 0.81 | 0.968 | Cd 39% |
| 32 | 3.37 to 4.47 | 1.49 | 0.79 | 0.966 | Cd 40% |
| 33 | 3.51 to 4.53 | 1.35 | 0.55 | 0.965 | Cd 38% |
| 34 | 3.64 to 4.72 | 1.91 | 1.42 | 0.963 | Cd 33% |
| 35 | 3.72 to 4.76 | 1.35 | 0.64 | 0.961 | Cd 45% |
| 36 | 3.74 to 5.09 | 1.07 | 0.47 | 0.959 | Zn 36% |
| 37 | 3.84 to 5.15 | 1.32 | 0.67 | 0.956 | Cd 47% |
| 38 | 3.93 to 5.41 | 1.32 | 0.60 | 0.954 | Cd 51% |
| 39 | 3.96 to 5.44 | 1.20 | 0.40 | 0.952 | Cd 51% |
| 40 | 4.08 to 5.48 | 1.25 | 0.59 | 0.951 | Cd 51% |
| 41 | 4.16 to 5.56 | 1.13 | 0.66 | 0.949 | Cd 46% |
| 42 | 4.25 to 5.64 | 1.17 | 0.44 | 0.947 | Cd 48% |
| 43 | 4.40 to 5.68 | 1.17 | 0.42 | 0.945 | Cd 47% |
| 44 | 4.48 to 5.76 | 1.19 | 0.55 | 0.943 | Cd 49% |
| 45 | 4.57 to 5.79 | 1.08 | 0.59 | 0.940 | Cd 41% |
| 46 | 4.59 to 6.20 | 0.87 | 1.01 | 0.937 | Cd 47% |
| 47 | 4.80 to 6.25 | 1.10 | 0.62 | 0.934 | Cd 39% |
| 48 | 4.90 to 6.42 | 1.04 | 0.77 | 0.932 | Cd 35% |
| 49 | 4.94 to 6.48 | 0.99 | 0.71 | 0.930 | O 31% |
| 50 | 4.97 to 6.64 | 1.23 | 0.56 | 0.927 | O 40% |
| 51 | 5.03 to 6.81 | 1.18 | 0.63 | 0.924 | O 48% |
| 52 | 5.15 to 6.96 | 1.08 | 0.71 | 0.921 | O 50% |
| 53 | 5.23 to 7.10 | 0.99 | 0.60 | 0.918 | O 45% |
| 54 | 5.32 to 7.35 | 1.10 | 0.66 | 0.911 | O 53% |
| 55 | 5.68 to 7.39 | 1.01 | 0.60 | 0.909 | O 57% |
| 56 | 5.78 to 7.51 | 1.13 | 0.61 | 0.905 | O 61% |
| 57 | 5.87 to 7.64 | 1.43 | 0.73 | 0.902 | O 69% |
| 58 | 6.06 to 7.83 | 1.31 | 0.54 | 0.899 | O 69% |
| 59 | 6.52 to 8.02 | 1.10 | 0.60 | 0.894 | O 67% |
| 60 | 6.66 to 8.09 | 1.25 | 0.85 | 0.890 | O 69% |
| 61 | 6.80 to 8.39 | 1.12 | 0.79 | 0.885 | O 68% |
| 62 | 6.91 to 8.64 | 1.09 | 0.94 | 0.882 | O 69% |
| 63 | 7.17 to 8.67 | 0.62 | 1.08 | 0.878 | O 68% |
| 64 | 7.18 to 8.72 | 0.68 | 1.05 | 0.874 | O 69% |
| 65 | 7.20 to 8.80 | 0.77 | 0.87 | 0.870 | O 65% |
| 66 | 7.35 to 8.93 | 0.80 | 0.80 | 0.865 | O 66% |
| 67 | 7.63 to 9.09 | 0.72 | 0.77 | 0.861 | O 68% |
| 68 | 7.90 to 9.12 | 0.88 | 0.88 | 0.857 | O 73% |
| 69 | 7.95 to 9.22 | 0.96 | 0.77 | 0.853 | O 68% |
| 70 | 8.22 to 9.32 | 1.25 | 0.56 | 0.849 | O 76% |
| 71 | 8.36 to 9.48 | 1.19 | 0.65 | 0.845 | O 76% |
| 72 | 8.42 to 9.55 | 1.35 | 0.47 | 0.841 | O 78% |
| 73 | 8.59 to 9.70 | 1.26 | 0.44 | 0.837 | O 76% |
| 74 | 8.81 to 9.86 | 1.38 | 0.44 | 0.833 | O 78% |
| 75 | 9.03 to 10.00 | 1.20 | 0.52 | 0.828 | O 75% |
| 76 | 9.06 to 10.49 | 1.21 | 0.48 | 0.822 | O 76% |
| 77 | 9.26 to 10.55 | 1.23 | 0.52 | 0.818 | O 81% |
| 78 | 9.38 to 11.07 | 1.25 | 0.45 | 0.813 | O 78% |
| 79 | 9.63 to 11.11 | 1.23 | 0.40 | 0.807 | O 77% |
| 80 | 9.76 to 11.29 | 1.19 | 0.45 | 0.803 | O 79% |
| 81 | 9.88 to 11.38 | 1.16 | 0.39 | 0.799 | O 81% |
| 82 | 9.94 to 11.54 | 1.12 | 0.37 | 0.795 | O 78% |
| 83 | 10.00 to 11.64 | 1.11 | 0.47 | 0.791 | O 80% |
| 84 | 10.10 to 11.75 | 1.08 | 0.48 | 0.784 | O 83% |
| 85 | 10.12 to 11.79 | 0.94 | 0.51 | 0.778 | O 77% |
| 86 | 10.18 to 11.88 | 0.83 | 0.60 | 0.773 | O 75% |
| 87 | 10.48 to 12.14 | 0.83 | 0.45 | 0.762 | O 82% |
| 88 | 10.94 to 12.24 | 1.14 | 0.38 | 0.755 | O 83% |
| 89 | 11.29 to 12.32 | 1.02 | 0.35 | 0.749 | O 82% |
| 90 | 11.40 to 12.59 | 1.14 | 0.34 | 0.744 | O 82% |
| 91 | 11.69 to 12.73 | 1.24 | 0.35 | 0.734 | O 75% |
| 92 | 11.94 to 12.96 | 1.20 | 0.34 | 0.727 | O 74% |
| 93 | 12.09 to 13.07 | 1.28 | 0.31 | 0.721 | O 77% |
| 94 | 12.31 to 13.16 | 1.40 | 0.34 | 0.713 | O 77% |
| 95 | 12.55 to 13.29 | 1.51 | 0.32 | 0.706 | O 82% |
| 96 | 12.91 to 13.38 | 1.64 | 0.32 | 0.700 | O 84% |
| 97 | 13.01 to 13.65 | 1.67 | 0.31 | 0.692 | O 84% |
| 98 | 13.07 to 13.96 | 1.49 | 0.46 | 0.685 | O 80% |
| 99 | 13.31 to 14.11 | 1.64 | 0.36 | 0.676 | O 87% |
| 100 | 13.38 to 14.31 | 1.71 | 0.21 | 0.668 | O 86% |
| 101 | 13.49 to 14.63 | 1.57 | 0.31 | 0.660 | O 91% |
| 102 | 13.54 to 14.88 | 1.61 | 0.22 | 0.656 | O 94% |
| 103 | 13.84 to 14.91 | 1.59 | 0.26 | 0.652 | O 92% |
| 104 | 14.27 to 15.18 | 1.57 | 0.22 | 0.641 | O 89% |
| 105 | 14.47 to 15.34 | 1.66 | 0.28 | 0.628 | O 85% |
| 106 | 14.56 to 15.64 | 1.62 | 0.26 | 0.620 | O 90% |
| 107 | 15.24 to 16.07 | 1.59 | 0.18 | 0.609 | O 91% |
| 108 | 15.45 to 16.21 | 1.59 | 0.17 | 0.600 | O 86% |
| 109 | 15.67 to 16.43 | 1.66 | 0.24 | 0.592 | O 85% |
| 110 | 15.89 to 16.55 | 1.61 | 0.23 | 0.586 | O 88% |
| 111 | 16.01 to 16.76 | 1.67 | 0.27 | 0.582 | O 85% |
| 112 | 16.07 to 16.92 | 1.63 | 0.23 | 0.577 | O 87% |
| 113 | 16.11 to 17.07 | 1.58 | 0.21 | 0.573 | O 90% |
| 114 | 16.19 to 17.24 | 1.65 | 0.20 | 0.570 | O 88% |
| 115 | 16.39 to 17.36 | 1.91 | 0.24 | 0.563 | O 82% |
| 116 | 16.70 to 17.61 | 1.63 | 0.20 | 0.555 | O 84% |
| 117 | 16.83 to 17.86 | 1.51 | 0.09 | 0.550 | O 90% |
| 118 | 16.98 to 18.74 | 1.39 | 0.12 | 0.534 | O 81% |
| 119 | 17.01 to 19.11 | 1.34 | 0.07 | 0.527 | O 77% |
| 120 | 17.27 to 20.05 | 1.25 | 0.06 | 0.502 | O 71% |

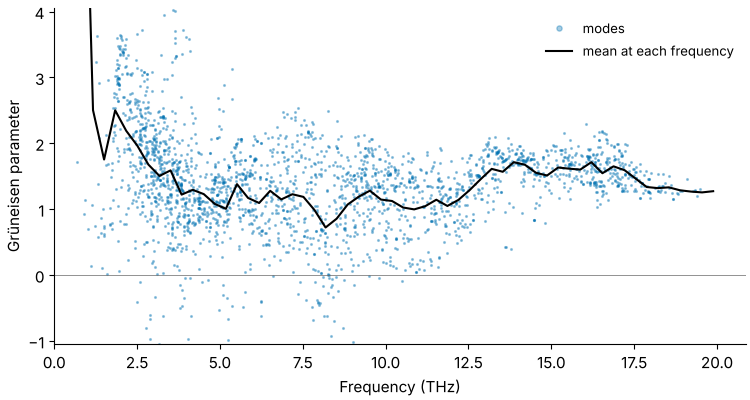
The volume Grüneisen parameters of 2,500 modes of S27 picked at random from the mesh, of which 26 lie outside the plot. A positive one softens as the crystal swells. Modes with a negative one hold 4.0% of the heat capacity at 300 K.

#### Expansion to first order

Warming at a fixed cell builds up a thermal pressure, positive in compression, whose slope with temperature is Σ c·γᵢ/V over the modes, where c is a mode's heat capacity. Letting the cell yield turns that into α = S·Σ c·γ/V. At 300 K, Cv = 2.5241 k per atom and V = 13.622 Å³ per atom, so Cv/V = 2.5581 MPa/K.

| Direction | γ, weighted by heat capacity | Thermal pressure's slope (MPa/K) | α (10⁻⁶/K) |
| --- | --- | --- | --- |
| xx | 1.401 | 3.583 | 3.21 |
| yy | 1.576 | 4.031 | 13.75 |
| zz | 1.283 | 3.281 | 14.56 |
| yz | 0.000 | 0.000 | 0.00 |
| xz | −0.018 | −0.047 | −0.73 |
| xy | 0.000 | 0.000 | 0.00 |

The first three add up to a volume coefficient of 31.5×10⁻⁶/K, and the shears are engineering strains. The tensor's principal values are 3.2, 13.8, 14.6×10⁻⁶/K. Zero-point motion alone swells the static cell by 0.55% in volume. The heat capacity at constant pressure adds T·V·α·C·α, which is 0.0340 k per atom at 300 K.

| T (K) | γ = αBV/Cv | α along a (10⁻⁶/K) | along b | along c | α volume | Volume over the static one (%) | Cp (J/(K mol of atoms)) |
| --- | --- | --- | --- | --- | --- | --- | --- |
| 30 | 3.481 | −6.98 | −3.07 | 16.91 | 6.86 | 0.562 | 1.772 |
| 40 | 2.897 | −9.30 | −3.53 | 23.15 | 10.31 | 0.571 | 3.200 |
| 50 | 2.578 | −10.94 | −3.58 | 27.80 | 13.28 | 0.583 | 4.635 |
| 75 | 2.104 | −11.87 | −1.88 | 32.16 | 18.41 | 0.623 | 7.885 |
| 100 | 1.821 | −9.99 | 1.13 | 30.35 | 21.49 | 0.673 | 10.641 |
| 125 | 1.647 | −7.36 | 4.14 | 26.92 | 23.69 | 0.730 | 12.977 |
| 150 | 1.540 | −4.87 | 6.66 | 23.69 | 25.48 | 0.791 | 14.937 |
| 200 | 1.427 | −1.01 | 10.21 | 19.05 | 28.24 | 0.926 | 17.898 |
| 250 | 1.375 | 1.53 | 12.38 | 16.27 | 30.18 | 1.072 | 19.899 |
| 300 | 1.348 | 3.21 | 13.75 | 14.56 | 31.53 | 1.227 | 21.269 |
| 350 | 1.332 | 4.35 | 14.66 | 13.46 | 32.47 | 1.387 | 22.235 |
| 400 | 1.321 | 5.15 | 15.29 | 12.71 | 33.15 | 1.551 | 22.940 |
| 450 | 1.314 | 5.73 | 15.73 | 12.19 | 33.65 | 1.718 | 23.472 |
| 500 | 1.309 | 6.16 | 16.06 | 11.80 | 34.03 | 1.887 | 23.887 |
| 600 | 1.303 | 6.75 | 16.51 | 11.29 | 34.54 | 2.230 | 24.495 |
| 700 | 1.299 | 7.11 | 16.78 | 10.98 | 34.87 | 2.578 | 24.925 |
| 800 | 1.297 | 7.35 | 16.96 | 10.77 | 35.09 | 2.927 | 25.256 |
| 900 | 1.295 | 7.52 | 17.09 | 10.63 | 35.24 | 3.279 | 25.526 |
| 1000 | 1.294 | 7.64 | 17.18 | 10.53 | 35.35 | 3.632 | 25.758 |

Under 30 K the mesh is too coarse for the few modes that count.

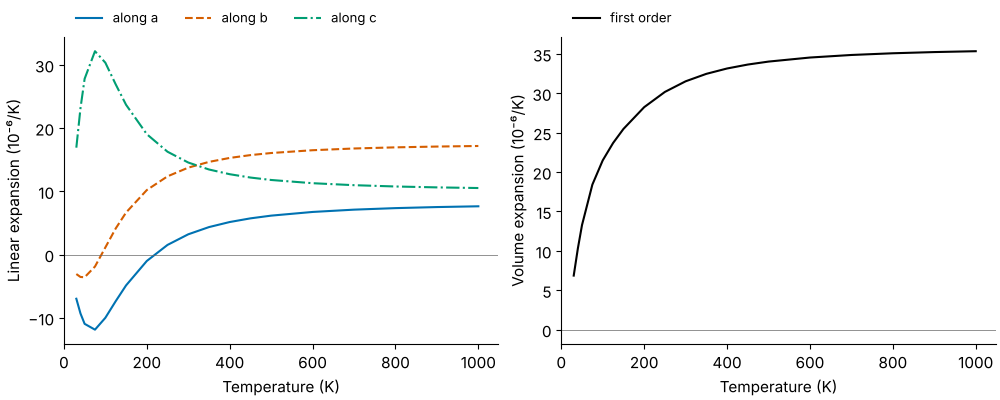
The coefficients of thermal expansion of S27, along the conventional cell's axes to first order (left) and of its volume (right).

#### The quasi-harmonic approximation over volume

At each of these volumes the cell's shape and the atoms were relaxed in the static potential, and the phonons were calculated again. Energies are in meV per atom, the static one being measured from the static minimum.

| Change (%) | Volume (Å³/atom) | Static energy | Static pressure (GPa) | Lowest mode (THz) | Mean (THz) | Phonons' free energy at 0 K | 300 K | 600 K | 900 K | In the fit |
| --- | --- | --- | --- | --- | --- | --- | --- | --- | --- | --- |
| −3.5 | 13.146 | 6.46 | 4.595 | 0.37 | 8.686 | 53.88 | 18.22 | −82.99 | −222.25 | no |
| −2.0 | 13.350 | 2.00 | 2.450 | 0.34 | 8.494 | 52.69 | 16.13 | −86.68 | −227.65 | no |
| −1.0 | 13.486 | 0.48 | 1.138 | 0.32 | 8.375 | 51.96 | 14.78 | −89.07 | −231.13 | no |
| 0.0 | 13.622 | 0.00 | 0.000 | 0.26 | 8.292 | 51.44 | 13.73 | −90.95 | −233.88 | no |
| 1.0 | 13.759 | 0.45 | −1.052 | 0.91i | 8.212 | 50.95 | 12.78 | −92.60 | −236.26 | no |
| 2.0 | 13.895 | 1.77 | −2.041 | 0.73i | 8.136 | 50.47 | 11.76 | −94.46 | −239.00 | no |
| 3.5 | 14.099 | 5.26 | −3.403 | 0.24 | 8.022 | 49.76 | 10.21 | −97.35 | −243.29 | no |
| 5.0 | 14.304 | 10.39 | −4.616 | 0.23 | 7.911 | 49.08 | 8.69 | −100.13 | −247.39 | no |
| 7.0 | 14.576 | 19.41 | −5.904 | 0.21 | 7.796 | 48.36 | 7.05 | −103.15 | −251.84 | no |
| 9.5 | 14.917 | 32.08 | −5.296 | 0.12 | 8.002 | 49.64 | 9.14 | −99.43 | −246.40 | no |

Modes that are imaginary or under 0.1 THz are left out of the sums, and take their entropy with them. So the fit uses the longest run of volumes round the static one in which a real lowest mode keeps a third of its frequency, the share that is left out changes by under 0.05%, the cell relaxed, and the results lie on smooth curves.

Fewer than five volumes remain, or the least free energy lies outside them even at 0 K, so this route gives no value.

#### Error bars

The first-order calculation was repeated with a supercell of 1720 atoms, a mesh of 12×10×2 and strains of ±1.0%. Its lowest mode is 0.20 THz. At 300 K the two runs give the following.

| Run | α along a (10⁻⁶/K) | along b | along c | α volume | γ = αBV/Cv | Static B (GPa) | Cp (J/(K mol of atoms)) | Entropy (J/(K mol of atoms)) |
| --- | --- | --- | --- | --- | --- | --- | --- | --- |
| Main | 3.21 | 13.75 | 14.56 | 31.53 | 1.35 | 109.36 | 21.27 | 25.08 |
| Repeated | −1.10 | 10.70 | 25.02 | 34.62 | 1.53 | 113.15 | 21.32 | 25.09 |

| Value | Source | Arithmetic | Change |
| --- | --- | --- | --- |
| Volume expansion, first order (10⁻⁶/K) | supercell, mesh and strain | 34.62 − 31.53 | 3.09 |
| Grüneisen parameter, αBV/Cv | supercell, mesh and strain | 1.53 − 1.35 | 0.18 |
| Cp (J/(K mol of atoms)) | supercell, mesh and strain | 21.32 − 21.27 | 0.05 |
| Cp (J/(K mol of atoms)) | the expansion's bar | 2 × 3.09/31.53 × 0.28, which is Cp − Cv | 0.05 |
| Vibrational entropy (J/(K mol of atoms)) | supercell, mesh and strain | 25.09 − 25.08 | 0.01 |
| Static bulk modulus (GPa) | supercell, mesh and strain | 113.15 − 109.36 | 3.79 |

A value's bar is the root of the sum of the squares of its changes, and at least one in the last place that is printed.

### The polymorph's values

| At 300 K | Value | Error bar | The bar covers |
| --- | --- | --- | --- |
| Volume expansion, first order (10⁻⁶/K) | 31.5 | ±3.1 | supercell, mesh and strain |
| Grüneisen parameter, αBV/Cv | 1.35 | ±0.18 | supercell, mesh and strain |
| Cp (J/(K mol of atoms)) | 21.27 | ±0.07 | supercell, mesh and strain; the expansion's bar |
| Vibrational entropy (J/(K mol of atoms)) | 25.08 | ±0.01 | supercell, mesh and strain |
| Static bulk modulus (GPa) | 109.4 | ±3.8 | supercell, mesh and strain |
| Cp (J/(g K)) | 0.400 | ±0.001 | supercell, mesh and strain; the expansion's bar |
| Debye temperature of the hot limit, from the mean square frequency (K) | 594 | not calculated | nothing |

The linear expansion of S27 at 300 K, to first order and in 10⁻⁶/K, is:

| Run | Along a | Along b | Along c | Least principal value | Middle | Greatest |
| --- | --- | --- | --- | --- | --- | --- |
| Main | 3.2 | 13.8 | 14.6 | 3.2 | 13.8 | 14.6 |
| Repeated with other settings | −1.1 | 10.7 | 25.0 | −1.1 | 10.7 | 25.0 |

As a test, six supercells were drawn from the harmonic phonons' own distribution of displacements, with zero-point motion. This is the rms force that the harmonic constants miss in them, as a share of the whole, at the first of 100, 300 and 600 K where it passes 40%. The test's supercell is smaller than the phonons', and has harmonic constants of its own. A large share need not shift an element's mean frequency much.

| T (K) | All atoms of S27 | O | Mg | Zn | Cd | Ba |
| --- | --- | --- | --- | --- | --- | --- |
| 600 | 39% | 39% | 42% | 41% | 36% | 35% |

No bar covers anharmonicity beyond the quasi-harmonic level or the functional's error. The two runs' linear values differ by over half of their range, so the anisotropy isn't resolved. For S27 the route over volume gave too little to compare with, so the expansion's bar lacks the two theories' difference, which may be its largest part. For Mg in S27 42% of the rms force isn't harmonic at 600 K, so that element's motion is rough from there. No separate long-range electric term is added to the phonons, so the splitting of longitudinal from transverse optical modes is missing at Γ and rough near it. Values above room temperature assume that the phase survives.

## Powder patterns and thermal motion of polymorph S27

DFT here is VASP in r²SCAN+rVV10.

The phonons here are calculated in the learned interatomic potential that was used for the structure search.

A powder pattern is how a laboratory would recognise the phase. The lines' places follow from the cell by Bragg's law, λ = 2d sin θ, and their strengths from the structure factor F = Σ f·exp(−2π² g·U·g)·exp(2πi g·r), summed over the atoms. Here g is the reciprocal vector of length 1/d, r an atom's place, U its tensor of mean square displacements, and f its scattering strength. For X-rays f starts at the atomic number and falls with sin θ/λ, and for neutrons it's a fixed length, which doesn't grow with the atomic number. Both come from standard tables for neutral, natural atoms. The wavelength is set to λ = 1.5406 Å (copper Kα₁) throughout.

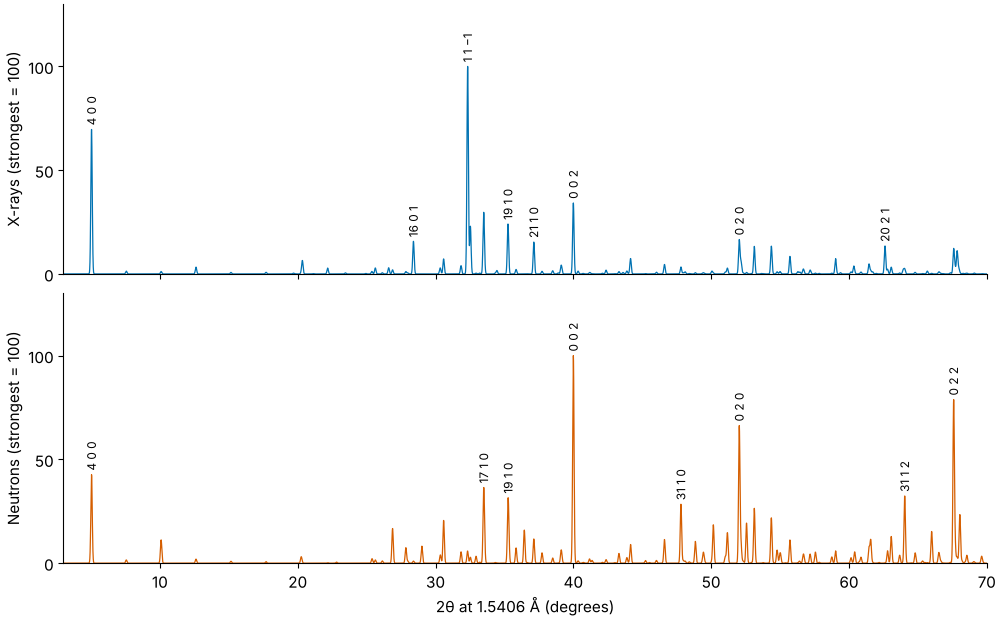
The calculated powder pattern of S27, for X-rays (top) and neutrons (bottom). Lines are given a full width of 0.12°, and some strong peaks are labelled, in the conventional cell of S27, by the reflection that adds the most at their top.

### Polymorph S27

DFT's static cell, in Cm, has a = 69.801, b = 3.489 and c = 4.497 Å, with α = 90.0°, β = 90.0° and γ = 90.0°. The thermal strain comes from the learned potential's phonons in twelve strained cells. To first order it is the elastic compliance times Σ E·γ/V, where E is a mode's energy with its zero-point part, γ its Grüneisen tensor and V the volume. At 300 K that gives 0.41%, 0.65% and 0.16% along a, b and c. The cell then has a = 70.090, b = 3.512 and c = 4.505 Å, with α = 90.0°, β = 90.0° and γ = 90.0°, which is 1.2% larger in volume. The fractional coordinates are left as DFT's.

#### Thermal motion

An atom of mass m has U = Σ E·e·e*/(m·ω²), averaged over the mesh's wave vectors and summed over the branches, where E is a mode's energy with its zero-point part and e the atom's part of its eigenvector. These come from the learned potential's harmonic phonons, on a mesh of 18×14×2. A finite mesh misses a little of the longest waves' motion. At 300 K the distinct sites have the following, in Å², with B = 8π²U for the mean.

| Element and Wyckoff letter | x | y | z | Least U | Middle | Greatest | Mean U | B |
| --- | --- | --- | --- | --- | --- | --- | --- | --- |
| O a | 0.0701 | 0.0000 | 0.7480 | 0.0058 | 0.0086 | 0.0089 | 0.0078 | 0.61 |
| O a | 0.0901 | 0.5000 | 0.2482 | 0.0059 | 0.0083 | 0.0085 | 0.0075 | 0.60 |
| O a | 0.2695 | 0.5000 | 0.7478 | 0.0063 | 0.0081 | 0.0089 | 0.0078 | 0.61 |
| O a | 0.2910 | 0.0000 | 0.2477 | 0.0058 | 0.0085 | 0.0089 | 0.0078 | 0.61 |
| O a | 0.2067 | 0.5000 | 0.7643 | 0.0063 | 0.0077 | 0.0107 | 0.0082 | 0.65 |
| O a | 0.2374 | 0.5000 | 0.2543 | 0.0052 | 0.0114 | 0.0147 | 0.0104 | 0.82 |
| O a | 0.1645 | 0.0000 | 0.7654 | 0.0056 | 0.0057 | 0.0111 | 0.0075 | 0.59 |
| O a | 0.1955 | 0.0000 | 0.2673 | 0.0058 | 0.0062 | 0.0120 | 0.0080 | 0.63 |
| O a | 0.1230 | 0.5000 | 0.7525 | 0.0051 | 0.0108 | 0.0137 | 0.0099 | 0.78 |
| O a | 0.1530 | 0.5000 | 0.2622 | 0.0061 | 0.0074 | 0.0100 | 0.0078 | 0.62 |
| O a | 0.3166 | 0.5000 | 0.7476 | 0.0058 | 0.0085 | 0.0090 | 0.0078 | 0.61 |
| O a | 0.3379 | 0.0000 | 0.2475 | 0.0061 | 0.0078 | 0.0086 | 0.0075 | 0.59 |
| O a | 0.0064 | 0.0000 | 0.7477 | 0.0059 | 0.0083 | 0.0092 | 0.0078 | 0.62 |
| O a | 0.0375 | 0.0000 | 0.2478 | 0.0057 | 0.0119 | 0.0199 | 0.0125 | 0.99 |
| O a | 0.4540 | 0.0000 | 0.7581 | 0.0055 | 0.0061 | 0.0091 | 0.0069 | 0.54 |
| O a | 0.4846 | 0.0000 | 0.2482 | 0.0059 | 0.0063 | 0.0091 | 0.0071 | 0.56 |
| O a | 0.4127 | 0.5000 | 0.7579 | 0.0055 | 0.0057 | 0.0086 | 0.0066 | 0.52 |
| O a | 0.4426 | 0.5000 | 0.2594 | 0.0054 | 0.0055 | 0.0087 | 0.0066 | 0.52 |
| O a | 0.3704 | 0.0000 | 0.7498 | 0.0051 | 0.0101 | 0.0135 | 0.0096 | 0.75 |
| O a | 0.4003 | 0.0000 | 0.2563 | 0.0057 | 0.0070 | 0.0086 | 0.0071 | 0.56 |
| Mg a | 0.1514 | 0.5000 | 0.7389 | 0.0051 | 0.0053 | 0.0120 | 0.0075 | 0.59 |
| Mg a | 0.4558 | 0.0000 | 0.2390 | 0.0053 | 0.0056 | 0.0097 | 0.0068 | 0.54 |
| Mg a | 0.4410 | 0.5000 | 0.7366 | 0.0052 | 0.0054 | 0.0096 | 0.0067 | 0.53 |
| Mg a | 0.3990 | 0.0000 | 0.7398 | 0.0050 | 0.0052 | 0.0104 | 0.0069 | 0.54 |
| Zn a | 0.2092 | 0.5000 | 0.2342 | 0.0054 | 0.0058 | 0.0113 | 0.0075 | 0.59 |
| Zn a | 0.1926 | 0.0000 | 0.7356 | 0.0052 | 0.0069 | 0.0116 | 0.0079 | 0.63 |
| Zn a | 0.1673 | 0.0000 | 0.2359 | 0.0053 | 0.0067 | 0.0109 | 0.0076 | 0.60 |
| Zn a | 0.4145 | 0.5000 | 0.2363 | 0.0049 | 0.0063 | 0.0091 | 0.0068 | 0.53 |
| Cd a | 0.0914 | 0.5000 | 0.7477 | 0.0049 | 0.0055 | 0.0081 | 0.0062 | 0.49 |
| Cd a | 0.0690 | 0.0000 | 0.2480 | 0.0049 | 0.0055 | 0.0081 | 0.0062 | 0.49 |
| Cd a | 0.2918 | 0.0000 | 0.7477 | 0.0046 | 0.0069 | 0.0070 | 0.0062 | 0.49 |
| Cd a | 0.2690 | 0.5000 | 0.2472 | 0.0052 | 0.0054 | 0.0081 | 0.0062 | 0.49 |
| Cd a | 0.3389 | 0.0000 | 0.7472 | 0.0050 | 0.0053 | 0.0080 | 0.0061 | 0.48 |
| Cd a | 0.3158 | 0.5000 | 0.2475 | 0.0046 | 0.0067 | 0.0068 | 0.0060 | 0.48 |
| Cd a | 0.0058 | 0.0000 | 0.2476 | 0.0048 | 0.0060 | 0.0080 | 0.0062 | 0.49 |
| Cd a | 0.4855 | 0.0000 | 0.7470 | 0.0048 | 0.0058 | 0.0096 | 0.0067 | 0.53 |
| Ba a | 0.2380 | 0.0000 | 0.7432 | 0.0064 | 0.0070 | 0.0111 | 0.0082 | 0.64 |
| Ba a | 0.1215 | 0.0000 | 0.2448 | 0.0065 | 0.0070 | 0.0113 | 0.0082 | 0.65 |
| Ba a | 0.0380 | 0.5000 | 0.7478 | 0.0067 | 0.0075 | 0.0106 | 0.0082 | 0.65 |
| Ba a | 0.3689 | 0.5000 | 0.2452 | 0.0063 | 0.0065 | 0.0105 | 0.0078 | 0.62 |

| T (K) | Mean U of O | Mean U of Mg | Mean U of Zn | Mean U of Cd | Mean U of Ba |
| --- | --- | --- | --- | --- | --- |
| 0 | 0.0035 | 0.0027 | 0.0018 | 0.0013 | 0.0014 |
| 100 | 0.0043 | 0.0034 | 0.0030 | 0.0024 | 0.0030 |
| 200 | 0.0060 | 0.0051 | 0.0051 | 0.0043 | 0.0055 |
| 300 | 0.0081 | 0.0070 | 0.0075 | 0.0062 | 0.0081 |
| 400 | 0.0103 | 0.0090 | 0.0098 | 0.0082 | 0.0108 |
| 600 | 0.0150 | 0.0132 | 0.0146 | 0.0123 | 0.0161 |
| 900 | 0.0222 | 0.0195 | 0.0218 | 0.0184 | 0.0241 |

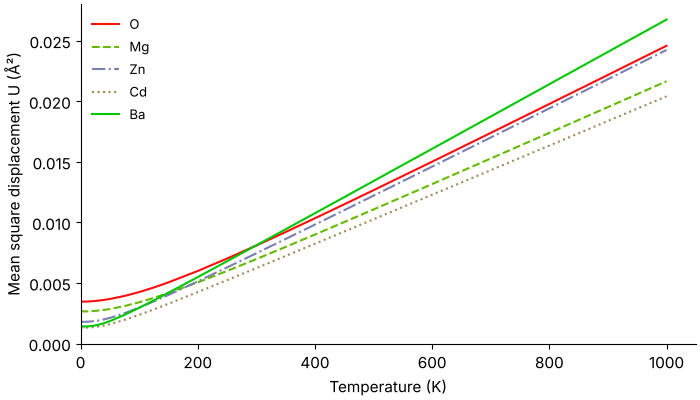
The harmonic mean square displacement along one direction in S27, averaged over directions and over each element's atoms. What remains at 0 K is zero-point motion.

#### The strongest X-ray line, worked through

For 4 0 0, d = 17.5226 Å, so 2θ = 5.04° and sin θ/λ = 0.0285 per Å. Each element's sum is over its atoms in the calculated cell of 40, and holds their phases and thermal factors.

| Element | f (electrons) | Sum, real part | Imaginary part |
| --- | --- | --- | --- |
| O | 7.93 | −0.175 | −1.340 |
| Mg | 11.82 | −1.080 | −3.073 |
| Zn | 29.79 | −0.385 | −3.558 |
| Cd | 47.69 | 1.785 | 4.634 |
| Ba | 55.41 | −0.452 | 0.759 |

Adding f times each sum gives |F| = 115.4 electrons. The line's strength is |F|² times the number of equivalent reflections, 2, times the Lorentz and polarisation factor (1 + cos²2θ)/(sin²θ·cos θ) = 1031.9. Neutrons have the same form without the factor 1 + cos²2θ.

#### Lines

From 2θ = 3.1° to 70°, 143 distinct reflections reach 1% of the strongest for X-rays or for neutrons. Reflections that overlap are listed apart.

| h k l | d (Å) | 2θ (°) | Equivalents | X-ray F (electrons) | X-ray strength (strongest = 100) | Neutron F (fm) | Neutron strength (strongest = 100) |
| --- | --- | --- | --- | --- | --- | --- | --- |
| 4 0 0 | 17.5226 | 5.04 | 2 | 115.4 | 100.0 | 18.3 | 42.6 |
| 6 0 0 | 11.6817 | 7.56 | 2 | 24.1 | 1.9 | 5.2 | 1.5 |
| 8 0 0 | 8.7613 | 10.09 | 2 | 30.1 | 1.7 | 18.7 | 11.2 |
| 10 0 0 | 7.0090 | 12.62 | 2 | 63.3 | 4.7 | 9.7 | 1.9 |
| 12 0 0 | 5.8409 | 15.16 | 2 | 36.0 | 1.1 | 7.9 | 0.9 |
| 14 0 0 | 5.0064 | 17.70 | 2 | 43.8 | 1.1 | 8.3 | 0.7 |
| 16 0 0 | 4.3806 | 20.26 | 2 | 47.2 | 1.0 | 19.5 | 3.1 |
| 4 0 −1 | 4.3630 | 20.34 | 2 | 99.9 | 4.4 | 3.5 | 0.1 |
| 4 0 1 | 4.3623 | 20.34 | 2 | 102.1 | 4.7 | 3.1 | 0.1 |
| 8 0 −1 | 4.0066 | 22.17 | 2 | 72.8 | 2.0 | 4.1 | 0.1 |
| 8 0 1 | 4.0055 | 22.18 | 2 | 74.9 | 2.1 | 4.2 | 0.1 |
| 1 1 0 | 3.5075 | 25.37 | 4 | 47.6 | 1.3 | 2.0 | 0.0 |
| 20 0 0 | 3.5045 | 25.39 | 2 | 41.4 | 0.5 | 20.1 | 2.1 |
| 3 1 0 | 3.4728 | 25.63 | 4 | 86.7 | 4.1 | 12.2 | 1.5 |
| 5 1 0 | 3.4066 | 26.14 | 4 | 39.6 | 0.8 | 10.4 | 1.1 |
| 14 0 −1 | 3.3492 | 26.59 | 2 | 92.2 | 2.2 | 0.7 | 0.0 |
| 14 0 1 | 3.3480 | 26.60 | 2 | 91.5 | 2.1 | 1.1 | 0.0 |
| 7 1 0 | 3.3139 | 26.88 | 4 | 75.5 | 2.8 | 42.2 | 16.7 |
| 9 1 0 | 3.2014 | 27.85 | 4 | 59.6 | 1.6 | 29.2 | 7.5 |
| 16 0 −1 | 3.1410 | 28.39 | 2 | 225.8 | 11.3 | 11.0 | 0.5 |
| 16 0 1 | 3.1399 | 28.40 | 2 | 227.0 | 11.4 | 10.7 | 0.5 |
| 11 1 0 | 3.0756 | 29.01 | 4 | 5.3 | 0.0 | 31.8 | 8.2 |
| 13 1 0 | 2.9427 | 30.35 | 4 | 86.1 | 2.8 | 23.0 | 4.0 |
| 24 0 0 | 2.9204 | 30.59 | 2 | 234.6 | 10.4 | 74.9 | 20.6 |
| 15 1 0 | 2.8074 | 31.85 | 4 | 128.8 | 5.7 | 28.3 | 5.4 |
| 1 1 −1 | 2.7675 | 32.32 | 4 | 341.9 | 39.2 | 21.4 | 3.0 |
| 1 1 1 | 2.7674 | 32.32 | 4 | 336.2 | 37.9 | 19.9 | 2.6 |
| 20 0 −1 | 2.7665 | 32.33 | 2 | 453.4 | 34.5 | 6.6 | 0.1 |
| 20 0 1 | 2.7655 | 32.35 | 2 | 454.2 | 34.5 | 4.4 | 0.1 |
| 3 1 −1 | 2.7504 | 32.53 | 4 | 222.5 | 16.4 | 13.9 | 1.3 |
| 3 1 1 | 2.7503 | 32.53 | 4 | 223.7 | 16.6 | 15.4 | 1.6 |
| 5 1 −1 | 2.7172 | 32.94 | 4 | 20.4 | 0.1 | 15.5 | 1.5 |
| 5 1 1 | 2.7170 | 32.94 | 4 | 36.1 | 0.4 | 16.8 | 1.8 |
| 17 1 0 | 2.6735 | 33.49 | 4 | 358.3 | 39.9 | 70.6 | 30.9 |
| 7 1 −1 | 2.6695 | 33.54 | 4 | 84.0 | 2.2 | 27.2 | 4.6 |
| 7 1 1 | 2.6692 | 33.55 | 4 | 88.1 | 2.4 | 26.1 | 4.2 |
| 22 0 −1 | 2.6015 | 34.45 | 2 | 94.1 | 1.3 | 1.8 | 0.0 |
| 22 0 1 | 2.6007 | 34.46 | 2 | 85.3 | 1.1 | 4.7 | 0.1 |
| 19 1 0 | 2.5436 | 35.26 | 4 | 351.6 | 34.3 | 66.1 | 24.6 |
| 11 1 −1 | 2.5402 | 35.30 | 4 | 32.4 | 0.3 | 28.5 | 4.6 |
| 11 1 1 | 2.5398 | 35.31 | 4 | 20.7 | 0.1 | 31.6 | 5.6 |
| 28 0 0 | 2.5032 | 35.84 | 2 | 152.3 | 3.1 | 51.8 | 7.3 |
| 13 1 −1 | 2.4638 | 36.44 | 4 | 7.0 | 0.0 | 38.7 | 8.0 |
| 13 1 1 | 2.4634 | 36.44 | 4 | 6.7 | 0.0 | 38.8 | 8.0 |
| 21 1 0 | 2.4193 | 37.13 | 4 | 298.4 | 22.1 | 47.7 | 11.7 |
| 15 1 −1 | 2.3828 | 37.72 | 4 | 68.3 | 1.1 | 24.5 | 3.0 |
| 15 1 1 | 2.3823 | 37.73 | 4 | 54.7 | 0.7 | 20.0 | 2.0 |
| 30 0 0 | 2.3363 | 38.50 | 2 | 139.0 | 2.2 | 32.0 | 2.5 |
| 23 1 0 | 2.3017 | 39.11 | 4 | 136.7 | 4.1 | 30.5 | 4.3 |
| 17 1 −1 | 2.2993 | 39.15 | 4 | 77.9 | 1.3 | 17.1 | 1.4 |
| 17 1 1 | 2.2988 | 39.16 | 4 | 76.2 | 1.3 | 17.0 | 1.3 |
| 0 0 2 | 2.2523 | 40.00 | 2 | 683.3 | 49.1 | 211.3 | 100.0 |
| 4 0 −2 | 2.2340 | 40.34 | 2 | 99.4 | 1.0 | 15.7 | 0.5 |
| 25 1 0 | 2.1910 | 41.17 | 4 | 46.1 | 0.4 | 18.2 | 1.4 |
| 21 1 −1 | 2.1316 | 42.37 | 4 | 85.9 | 1.4 | 15.3 | 0.9 |
| 21 1 1 | 2.1311 | 42.38 | 4 | 82.8 | 1.3 | 13.8 | 0.8 |
| 27 1 0 | 2.0875 | 43.31 | 4 | 96.0 | 1.6 | 34.7 | 4.7 |
| 34 0 0 | 2.0615 | 43.88 | 2 | 154.3 | 2.0 | 37.6 | 2.7 |
| 23 1 −1 | 2.0498 | 44.15 | 4 | 176.4 | 5.2 | 34.0 | 4.4 |
| 23 1 1 | 2.0494 | 44.16 | 4 | 179.7 | 5.4 | 35.1 | 4.6 |
| 36 0 0 | 1.9470 | 46.61 | 2 | 297.2 | 6.6 | 81.1 | 11.3 |
| 31 1 0 | 1.9011 | 47.81 | 4 | 185.0 | 4.8 | 93.0 | 28.4 |
| 7 1 −2 | 1.8629 | 48.85 | 4 | 57.6 | 0.4 | 40.4 | 5.2 |
| 7 1 2 | 1.8627 | 48.86 | 4 | 56.0 | 0.4 | 41.0 | 5.3 |
| 9 1 −2 | 1.8422 | 49.43 | 4 | 46.8 | 0.3 | 29.5 | 2.7 |
| 9 1 2 | 1.8419 | 49.44 | 4 | 52.7 | 0.4 | 26.6 | 2.2 |
| 29 1 1 | 1.8208 | 50.05 | 4 | 89.1 | 1.0 | 12.1 | 0.4 |
| 33 1 0 | 1.8174 | 50.15 | 4 | 71.1 | 0.6 | 65.4 | 12.9 |
| 11 1 −2 | 1.8173 | 50.16 | 4 | 2.4 | 0.0 | 29.7 | 2.7 |
| 11 1 2 | 1.8170 | 50.17 | 4 | 5.2 | 0.0 | 30.8 | 2.9 |
| 13 1 −2 | 1.7887 | 51.02 | 4 | 64.7 | 0.5 | 21.9 | 1.4 |
| 13 1 2 | 1.7884 | 51.03 | 4 | 73.9 | 0.7 | 21.9 | 1.4 |
| 24 0 −2 | 1.7838 | 51.17 | 2 | 182.4 | 2.0 | 70.5 | 7.3 |
| 24 0 2 | 1.7832 | 51.19 | 2 | 186.5 | 2.1 | 72.1 | 7.6 |
| 15 1 −2 | 1.7570 | 52.01 | 4 | 114.2 | 1.5 | 27.9 | 2.2 |
| 15 1 2 | 1.7566 | 52.02 | 4 | 98.5 | 1.1 | 26.7 | 2.0 |
| 0 2 0 | 1.7559 | 52.04 | 2 | 602.7 | 21.1 | 208.8 | 62.1 |
| 40 0 0 | 1.7523 | 52.16 | 2 | 309.9 | 5.5 | 70.5 | 7.1 |
| 31 1 −1 | 1.7517 | 52.18 | 4 | 115.1 | 1.5 | 19.1 | 1.0 |
| 31 1 1 | 1.7513 | 52.19 | 4 | 115.1 | 1.5 | 18.4 | 1.0 |
| 35 1 0 | 1.7396 | 52.57 | 4 | 95.8 | 1.0 | 83.0 | 19.3 |
| 17 1 −2 | 1.7227 | 53.12 | 4 | 295.2 | 9.7 | 68.4 | 12.9 |
| 17 1 2 | 1.7223 | 53.13 | 4 | 293.4 | 9.5 | 68.4 | 12.9 |
| 19 1 −2 | 1.6864 | 54.36 | 4 | 286.6 | 8.6 | 63.6 | 10.7 |
| 19 1 2 | 1.6860 | 54.37 | 4 | 293.8 | 9.1 | 64.4 | 11.0 |
| 33 1 1 | 1.6852 | 54.40 | 4 | 98.3 | 1.0 | 7.9 | 0.2 |
| 28 0 −2 | 1.6746 | 54.77 | 2 | 118.6 | 0.7 | 50.1 | 3.3 |
| 28 0 2 | 1.6740 | 54.79 | 2 | 125.3 | 0.8 | 49.1 | 3.2 |
| 42 0 0 | 1.6688 | 54.98 | 2 | 158.5 | 1.3 | 44.6 | 2.6 |
| 37 1 0 | 1.6672 | 55.04 | 4 | 77.8 | 0.6 | 35.4 | 3.3 |
| 21 1 −2 | 1.6487 | 55.71 | 4 | 251.9 | 6.3 | 47.5 | 5.8 |
| 21 1 2 | 1.6483 | 55.72 | 4 | 245.7 | 6.0 | 46.5 | 5.5 |
| 35 1 −1 | 1.6230 | 56.67 | 4 | 118.0 | 1.3 | 23.1 | 1.3 |
| 35 1 1 | 1.6226 | 56.68 | 4 | 115.2 | 1.3 | 23.6 | 1.4 |
| 30 0 −2 | 1.6218 | 56.71 | 2 | 112.0 | 0.6 | 29.5 | 1.1 |
| 30 0 2 | 1.6212 | 56.74 | 2 | 116.3 | 0.6 | 32.0 | 1.3 |
| 23 1 −2 | 1.6100 | 57.17 | 4 | 114.4 | 1.2 | 30.0 | 2.2 |
| 23 1 2 | 1.6096 | 57.19 | 4 | 113.7 | 1.2 | 30.0 | 2.2 |
| 39 1 0 | 1.5999 | 57.56 | 4 | 77.9 | 0.6 | 46.2 | 5.2 |
| 37 1 −1 | 1.5637 | 59.02 | 4 | 246.5 | 5.3 | 35.8 | 3.0 |
| 37 1 1 | 1.5634 | 59.04 | 4 | 245.2 | 5.2 | 35.6 | 2.9 |
| 41 1 0 | 1.5371 | 60.15 | 4 | 126.1 | 1.3 | 31.6 | 2.3 |
| 16 2 −1 | 1.5327 | 60.34 | 4 | 174.3 | 2.5 | 9.5 | 0.2 |
| 16 2 1 | 1.5326 | 60.35 | 4 | 175.1 | 2.5 | 9.1 | 0.2 |
| 27 1 −2 | 1.5312 | 60.40 | 4 | 73.8 | 0.5 | 34.1 | 2.6 |
| 27 1 2 | 1.5308 | 60.42 | 4 | 86.2 | 0.6 | 34.9 | 2.7 |
| 34 0 −2 | 1.5209 | 60.86 | 2 | 131.0 | 0.7 | 36.4 | 1.5 |
| 34 0 2 | 1.5204 | 60.88 | 2 | 127.6 | 0.7 | 36.3 | 1.5 |
| 39 1 −1 | 1.5077 | 61.45 | 4 | 203.3 | 3.3 | 41.3 | 3.7 |
| 39 1 1 | 1.5075 | 61.46 | 4 | 203.0 | 3.3 | 41.0 | 3.7 |
| 24 2 0 | 1.5049 | 61.58 | 4 | 169.4 | 2.3 | 71.1 | 11.1 |
| 20 2 −1 | 1.4825 | 62.61 | 4 | 355.8 | 9.7 | 6.2 | 0.1 |
| 20 2 1 | 1.4824 | 62.62 | 4 | 356.2 | 9.7 | 4.0 | 0.0 |
| 43 1 0 | 1.4785 | 62.80 | 4 | 204.8 | 3.2 | 52.9 | 5.9 |
| 36 0 −2 | 1.4732 | 63.05 | 2 | 251.2 | 2.4 | 78.6 | 6.5 |
| 36 0 2 | 1.4727 | 63.08 | 2 | 252.1 | 2.4 | 79.0 | 6.6 |
| 48 0 0 | 1.4602 | 63.68 | 2 | 135.3 | 0.7 | 60.7 | 3.8 |
| 41 1 −1 | 1.4549 | 63.94 | 4 | 125.1 | 1.1 | 5.9 | 0.1 |
| 41 1 1 | 1.4546 | 63.95 | 4 | 123.0 | 1.1 | 5.7 | 0.1 |
| 31 1 −2 | 1.4529 | 64.03 | 4 | 152.8 | 1.7 | 88.6 | 16.2 |
| 31 1 2 | 1.4525 | 64.05 | 4 | 151.9 | 1.7 | 90.2 | 16.8 |
| 28 2 0 | 1.4375 | 64.80 | 4 | 110.0 | 0.9 | 49.4 | 4.9 |
| 16 0 3 | 1.4202 | 65.69 | 2 | 171.7 | 1.0 | 11.2 | 0.1 |
| 33 1 −2 | 1.4146 | 65.99 | 4 | 55.0 | 0.2 | 64.4 | 8.2 |
| 33 1 2 | 1.4142 | 66.01 | 4 | 57.8 | 0.2 | 61.1 | 7.4 |
| 43 1 −1 | 1.4049 | 66.50 | 4 | 85.1 | 0.5 | 32.7 | 2.1 |
| 43 1 1 | 1.4046 | 66.51 | 4 | 89.0 | 0.5 | 32.4 | 2.1 |
| 30 2 0 | 1.4037 | 66.57 | 4 | 104.7 | 0.7 | 29.9 | 1.7 |
| 0 2 2 | 1.3848 | 67.59 | 4 | 510.0 | 16.9 | 200.9 | 77.3 |
| 40 0 −2 | 1.3832 | 67.68 | 2 | 266.2 | 2.3 | 68.7 | 4.5 |
| 40 0 2 | 1.3828 | 67.71 | 2 | 264.3 | 2.3 | 68.0 | 4.4 |
| 1 1 −3 | 1.3804 | 67.84 | 4 | 252.9 | 4.1 | 20.9 | 0.8 |
| 20 0 −3 | 1.3803 | 67.84 | 2 | 338.2 | 3.7 | 15.6 | 0.2 |
| 1 1 3 | 1.3803 | 67.84 | 4 | 241.3 | 3.7 | 17.0 | 0.6 |
| 20 0 3 | 1.3800 | 67.86 | 2 | 339.5 | 3.7 | 13.5 | 0.2 |
| 3 1 −3 | 1.3782 | 67.96 | 4 | 162.4 | 1.7 | 12.0 | 0.3 |
| 3 1 3 | 1.3782 | 67.96 | 4 | 164.5 | 1.7 | 16.2 | 0.5 |
| 35 1 −2 | 1.3770 | 68.03 | 4 | 76.7 | 0.4 | 77.5 | 11.4 |
| 35 1 2 | 1.3766 | 68.05 | 4 | 76.0 | 0.4 | 80.6 | 12.3 |
| 7 1 −3 | 1.3677 | 68.55 | 4 | 55.9 | 0.2 | 27.5 | 1.4 |
| 7 1 3 | 1.3676 | 68.56 | 4 | 64.8 | 0.3 | 25.3 | 1.2 |
| 11 1 −3 | 1.3494 | 69.62 | 4 | 37.4 | 0.1 | 25.8 | 1.2 |
| 11 1 3 | 1.3492 | 69.63 | 4 | 20.9 | 0.0 | 33.9 | 2.1 |

### Limits

As a test, six supercells were drawn from the harmonic phonons' own distribution of displacements, with zero-point motion. This is the rms force that the harmonic constants miss in them, as a share of the whole, at the first of 100, 300 and 600 K where it passes 40%. The test's supercell is smaller than the phonons', and has harmonic constants of its own. A large share need not shift an element's mean frequency much.

| T (K) | All atoms of S27 | O | Mg | Zn | Cd | Ba |
| --- | --- | --- | --- | --- | --- | --- |
| 600 | 39% | 39% | 42% | 41% | 36% | 35% |

Texture, absorption, anomalous scattering and diffuse scattering are left out. Neutrons are strongly absorbed by natural Cd, and that absorption is left out. For Mg in S27 42% of the rms force isn't harmonic at 600 K, so that element's motion is rough from there. No separate long-range electric term is added to the phonons, so the splitting of longitudinal from transverse optical modes is missing at Γ and rough near it.

## Local structure and the atoms' vibrations of polymorph S27

The phonons here are calculated in the learned interatomic potential that was used for the structure search.

Total scattering and X-ray absorption fine structure see distances between atoms, blurred by vibration. Neighbours tend to move together, so the blur is less than their separate motions would give. For two atoms joined by the unit vector d, the mean square relative displacement is σ² = d·U₁·d + d·U₂·d − 2⟨(d·u₁)(d·u₂)⟩, where U is an atom's own mean square displacement and the last term is summed over all the phonons with their phases.

### Polymorph S27

The phonons are the learned potential's, from a supercell of 3240 atoms and a mesh of 18×14×2 wave vectors. Distances are those of its static structure, with no thermal expansion.

#### Near contacts

Each row is a set of contacts that symmetry makes equal, in the first shell of its two elements. Two elements are listed if their shortest distance is within 1.25 times the larger of their nearest-neighbour distances. A shell ends at the widest gap in their distances that begins within 1.35 times the shortest. σ² is in Å². The last column is the share of the two atoms' separate motion at 300 K that their moving together removes.

| Pair | Length (Å) | In the primitive cell | σ² at 20 K | σ² at 100 K | σ² at 200 K | σ² at 300 K | σ² at 450 K | σ² at 600 K | Correlation |
| --- | --- | --- | --- | --- | --- | --- | --- | --- | --- |
| Mg–O | 1.971 | 2 | 0.0034 | 0.0034 | 0.0037 | 0.0043 | 0.0054 | 0.0067 | 61% |
| Mg–O | 1.975 | 2 | 0.0034 | 0.0034 | 0.0037 | 0.0043 | 0.0054 | 0.0067 | 60% |
| Mg–O | 1.977 | 2 | 0.0034 | 0.0034 | 0.0037 | 0.0043 | 0.0054 | 0.0067 | 60% |
| Mg–O | 1.978 | 1 | 0.0035 | 0.0035 | 0.0038 | 0.0044 | 0.0056 | 0.0070 | 60% |
| Mg–O | 1.989 | 1 | 0.0035 | 0.0036 | 0.0041 | 0.0048 | 0.0061 | 0.0077 | 54% |
| Mg–O | 1.991 | 2 | 0.0035 | 0.0036 | 0.0039 | 0.0045 | 0.0058 | 0.0072 | 57% |
| Mg–O | 1.998 | 1 | 0.0036 | 0.0037 | 0.0041 | 0.0049 | 0.0063 | 0.0079 | 52% |
| Mg–O | 2.013 | 1 | 0.0038 | 0.0039 | 0.0043 | 0.0051 | 0.0066 | 0.0083 | 57% |
| Mg–O | 2.134 | 1 | 0.0060 | 0.0065 | 0.0085 | 0.0112 | 0.0157 | 0.0204 | 39% |
| Mg–O | 2.138 | 1 | 0.0061 | 0.0066 | 0.0087 | 0.0115 | 0.0162 | 0.0210 | 47% |
| Mg–O | 2.156 | 1 | 0.0065 | 0.0071 | 0.0095 | 0.0127 | 0.0179 | 0.0233 | 32% |
| Mg–O | 2.162 | 1 | 0.0064 | 0.0071 | 0.0096 | 0.0128 | 0.0181 | 0.0235 | 33% |
| Mg–O | 2.348 | 1 | 0.0081 | 0.0098 | 0.0146 | 0.0202 | 0.0292 | 0.0384 | −7% |
| Mg–O | 2.356 | 1 | 0.0082 | 0.0098 | 0.0147 | 0.0204 | 0.0295 | 0.0388 | −9% |
| Mg–O | 2.373 | 1 | 0.0082 | 0.0105 | 0.0160 | 0.0225 | 0.0326 | 0.0429 | −3% |
| Mg–O | 2.377 | 1 | 0.0080 | 0.0096 | 0.0142 | 0.0198 | 0.0285 | 0.0375 | −8% |
| Zn–O | 1.961 | 1 | 0.0028 | 0.0028 | 0.0032 | 0.0038 | 0.0049 | 0.0062 | 63% |
| Zn–O | 1.965 | 1 | 0.0029 | 0.0029 | 0.0033 | 0.0040 | 0.0052 | 0.0065 | 64% |
| Zn–O | 1.967 | 1 | 0.0029 | 0.0029 | 0.0033 | 0.0040 | 0.0052 | 0.0065 | 65% |
| Zn–O | 1.980 | 1 | 0.0030 | 0.0031 | 0.0037 | 0.0045 | 0.0060 | 0.0076 | 57% |
| Zn–O | 1.998 | 2 | 0.0031 | 0.0032 | 0.0037 | 0.0046 | 0.0060 | 0.0077 | 62% |
| Zn–O | 2.011 | 2 | 0.0033 | 0.0035 | 0.0042 | 0.0052 | 0.0070 | 0.0089 | 61% |
| Zn–O | 2.011 | 2 | 0.0033 | 0.0034 | 0.0041 | 0.0050 | 0.0068 | 0.0086 | 58% |
| Zn–O | 2.016 | 2 | 0.0034 | 0.0035 | 0.0042 | 0.0053 | 0.0071 | 0.0091 | 59% |
| Zn–O | 2.096 | 1 | 0.0044 | 0.0048 | 0.0064 | 0.0084 | 0.0118 | 0.0154 | 64% |
| Zn–O | 2.106 | 1 | 0.0046 | 0.0051 | 0.0069 | 0.0093 | 0.0131 | 0.0171 | 57% |
| Zn–O | 2.106 | 1 | 0.0045 | 0.0051 | 0.0068 | 0.0091 | 0.0128 | 0.0167 | 58% |
| Zn–O | 2.133 | 1 | 0.0049 | 0.0056 | 0.0079 | 0.0106 | 0.0152 | 0.0198 | 39% |
| Zn–O | 2.380 | 1 | 0.0063 | 0.0082 | 0.0129 | 0.0182 | 0.0265 | 0.0350 | −3% |
| Zn–O | 2.410 | 1 | 0.0066 | 0.0096 | 0.0156 | 0.0222 | 0.0324 | 0.0428 | −2% |
| Zn–O | 2.414 | 1 | 0.0065 | 0.0094 | 0.0152 | 0.0217 | 0.0317 | 0.0418 | 1% |
| Zn–O | 2.425 | 1 | 0.0067 | 0.0100 | 0.0164 | 0.0234 | 0.0343 | 0.0453 | 0% |
| Cd–O | 2.184 | 1 | 0.0029 | 0.0030 | 0.0036 | 0.0044 | 0.0059 | 0.0075 | 63% |
| Cd–O | 2.189 | 1 | 0.0029 | 0.0031 | 0.0037 | 0.0046 | 0.0063 | 0.0080 | 59% |
| Cd–O | 2.190 | 1 | 0.0028 | 0.0030 | 0.0037 | 0.0047 | 0.0063 | 0.0081 | 55% |
| Cd–O | 2.192 | 1 | 0.0028 | 0.0031 | 0.0037 | 0.0047 | 0.0063 | 0.0081 | 55% |
| Cd–O | 2.193 | 1 | 0.0028 | 0.0030 | 0.0037 | 0.0046 | 0.0062 | 0.0080 | 56% |
| Cd–O | 2.202 | 1 | 0.0029 | 0.0032 | 0.0040 | 0.0050 | 0.0068 | 0.0088 | 57% |
| Cd–O | 2.246 | 1 | 0.0031 | 0.0033 | 0.0041 | 0.0051 | 0.0069 | 0.0089 | 52% |
| Cd–O | 2.250 | 1 | 0.0033 | 0.0036 | 0.0044 | 0.0057 | 0.0078 | 0.0100 | 51% |
| Cd–O | 2.252 | 1 | 0.0032 | 0.0034 | 0.0042 | 0.0053 | 0.0072 | 0.0093 | 51% |
| Cd–O | 2.252 | 1 | 0.0033 | 0.0035 | 0.0044 | 0.0056 | 0.0077 | 0.0099 | 49% |
| Cd–O | 2.252 | 1 | 0.0032 | 0.0034 | 0.0042 | 0.0053 | 0.0072 | 0.0093 | 50% |
| Cd–O | 2.253 | 1 | 0.0032 | 0.0034 | 0.0041 | 0.0052 | 0.0071 | 0.0091 | 50% |
| Cd–O | 2.253 | 1 | 0.0032 | 0.0034 | 0.0041 | 0.0052 | 0.0071 | 0.0091 | 50% |
| Cd–O | 2.254 | 2 | 0.0032 | 0.0034 | 0.0042 | 0.0053 | 0.0073 | 0.0094 | 50% |
| Cd–O | 2.254 | 1 | 0.0032 | 0.0034 | 0.0041 | 0.0052 | 0.0071 | 0.0091 | 50% |
| Cd–O | 2.254 | 1 | 0.0032 | 0.0034 | 0.0041 | 0.0052 | 0.0071 | 0.0091 | 50% |
| Cd–O | 2.254 | 1 | 0.0032 | 0.0034 | 0.0042 | 0.0053 | 0.0073 | 0.0093 | 50% |
| Cd–O | 2.256 | 1 | 0.0033 | 0.0036 | 0.0044 | 0.0057 | 0.0078 | 0.0100 | 49% |
| Cd–O | 2.256 | 2 | 0.0036 | 0.0038 | 0.0047 | 0.0060 | 0.0083 | 0.0107 | 64% |
| Cd–O | 2.257 | 1 | 0.0032 | 0.0034 | 0.0042 | 0.0053 | 0.0073 | 0.0094 | 51% |
| Cd–O | 2.257 | 1 | 0.0033 | 0.0036 | 0.0045 | 0.0058 | 0.0079 | 0.0102 | 50% |
| Cd–O | 2.261 | 1 | 0.0032 | 0.0034 | 0.0042 | 0.0053 | 0.0073 | 0.0094 | 50% |
| Cd–O | 2.263 | 2 | 0.0035 | 0.0037 | 0.0047 | 0.0060 | 0.0082 | 0.0106 | 60% |
| Cd–O | 2.264 | 2 | 0.0037 | 0.0039 | 0.0048 | 0.0062 | 0.0085 | 0.0110 | 60% |
| Cd–O | 2.276 | 2 | 0.0038 | 0.0041 | 0.0051 | 0.0066 | 0.0091 | 0.0118 | 58% |
| Cd–O | 2.313 | 2 | 0.0042 | 0.0045 | 0.0059 | 0.0078 | 0.0110 | 0.0143 | 50% |
| Cd–O | 2.315 | 2 | 0.0041 | 0.0044 | 0.0057 | 0.0075 | 0.0105 | 0.0137 | 50% |
| Cd–O | 2.320 | 2 | 0.0042 | 0.0045 | 0.0059 | 0.0078 | 0.0109 | 0.0142 | 49% |
| Cd–O | 2.321 | 2 | 0.0043 | 0.0046 | 0.0061 | 0.0081 | 0.0114 | 0.0148 | 48% |
| Cd–O | 2.446 | 2 | 0.0049 | 0.0059 | 0.0086 | 0.0118 | 0.0169 | 0.0221 | 24% |
| Cd–O | 2.449 | 2 | 0.0050 | 0.0060 | 0.0087 | 0.0120 | 0.0173 | 0.0226 | 23% |
| Ba–O | 2.771 | 2 | 0.0046 | 0.0055 | 0.0080 | 0.0109 | 0.0156 | 0.0204 | 25% |
| Ba–O | 2.786 | 2 | 0.0042 | 0.0052 | 0.0076 | 0.0104 | 0.0149 | 0.0195 | 25% |
| Ba–O | 2.791 | 2 | 0.0041 | 0.0050 | 0.0073 | 0.0099 | 0.0141 | 0.0185 | 24% |
| Ba–O | 2.792 | 2 | 0.0042 | 0.0052 | 0.0076 | 0.0104 | 0.0148 | 0.0194 | 24% |
| Ba–O | 2.793 | 2 | 0.0046 | 0.0057 | 0.0084 | 0.0115 | 0.0165 | 0.0217 | 24% |
| Ba–O | 2.793 | 2 | 0.0047 | 0.0058 | 0.0085 | 0.0117 | 0.0168 | 0.0220 | 23% |
| Ba–O | 2.801 | 2 | 0.0046 | 0.0059 | 0.0087 | 0.0120 | 0.0173 | 0.0228 | 24% |
| Ba–O | 2.804 | 2 | 0.0062 | 0.0081 | 0.0128 | 0.0181 | 0.0264 | 0.0348 | 18% |
| Ba–O | 2.819 | 2 | 0.0061 | 0.0082 | 0.0129 | 0.0182 | 0.0266 | 0.0351 | 14% |
| Ba–O | 2.821 | 2 | 0.0048 | 0.0061 | 0.0091 | 0.0126 | 0.0182 | 0.0239 | 21% |
| Ba–O | 2.827 | 2 | 0.0061 | 0.0080 | 0.0125 | 0.0177 | 0.0258 | 0.0341 | 13% |
| Ba–O | 2.844 | 2 | 0.0068 | 0.0094 | 0.0153 | 0.0218 | 0.0319 | 0.0422 | 9% |
| Ba–O | 2.845 | 2 | 0.0069 | 0.0094 | 0.0153 | 0.0218 | 0.0319 | 0.0422 | 9% |
| Ba–O | 2.866 | 2 | 0.0062 | 0.0082 | 0.0130 | 0.0184 | 0.0268 | 0.0354 | 9% |
| Ba–O | 2.873 | 2 | 0.0063 | 0.0085 | 0.0135 | 0.0191 | 0.0280 | 0.0369 | 10% |
| Ba–O | 2.886 | 2 | 0.0064 | 0.0087 | 0.0140 | 0.0198 | 0.0290 | 0.0383 | 10% |
| Ba–Zn | 3.180 | 1 | 0.0023 | 0.0031 | 0.0051 | 0.0073 | 0.0107 | 0.0142 | 40% |
| Ba–Zn | 3.192 | 1 | 0.0023 | 0.0031 | 0.0050 | 0.0071 | 0.0104 | 0.0138 | 38% |
| Ba–Zn | 3.199 | 1 | 0.0023 | 0.0032 | 0.0053 | 0.0075 | 0.0111 | 0.0146 | 39% |
| Ba–Zn | 3.458 | 2 | 0.0028 | 0.0042 | 0.0072 | 0.0104 | 0.0153 | 0.0203 | 38% |
| Ba–Zn | 3.523 | 2 | 0.0029 | 0.0045 | 0.0078 | 0.0114 | 0.0168 | 0.0223 | 30% |

Where a shell is narrow, a measurement sees its thermal σ² and the static variance of its lengths added together. By kind, and split at any gap of over 0.2 Å, these are:

| Pair | Contacts in the primitive cell | Mean length (Å) | Static variance (Å²) | Thermal σ² at 20 K (Å²) | At 300 K | Range of lengths (Å) | Range of σ² at 300 K |
| --- | --- | --- | --- | --- | --- | --- | --- |
| Mg–O | 20 | 2.093 | 0.0225 | 0.0050 | 0.0092 | 1.971 to 2.377 | 0.0043 to 0.0225 |
| Zn–O from 1.96 Å | 16 | 2.024 | 0.0028 | 0.0035 | 0.0059 | 1.961 to 2.133 | 0.0038 to 0.0106 |
| Zn–O from 2.38 Å | 4 | 2.407 | 0.0003 | 0.0065 | 0.0214 | 2.380 to 2.425 | 0.0182 to 0.0234 |
| Cd–O | 42 | 2.277 | 0.0044 | 0.0036 | 0.0065 | 2.184 to 2.449 | 0.0044 to 0.0120 |
| Ba–O | 32 | 2.820 | 0.0011 | 0.0054 | 0.0153 | 2.771 to 2.886 | 0.0099 to 0.0218 |
| Ba–Zn from 3.18 Å | 3 | 3.190 | 0.0001 | 0.0023 | 0.0073 | 3.180 to 3.199 | 0.0071 to 0.0075 |
| Ba–Zn from 3.46 Å | 4 | 3.490 | 0.0011 | 0.0028 | 0.0109 | 3.458 to 3.523 | 0.0104 to 0.0114 |

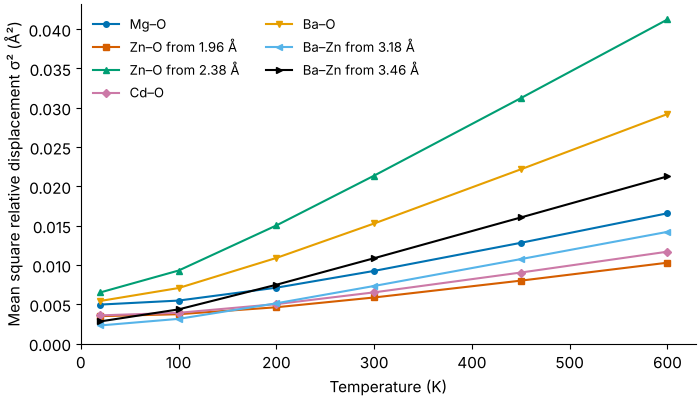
The mean σ² of each kind of near contact in S27. A stiff bond has a small value that rises slowly.

#### Pair distribution

Every pair within 13.5 Å adds a Gaussian of variance σ² at its distance. With ρᵢⱼ(r) the pairs of two elements per Å and per atom, each counted from both of its atoms, ρ the atoms per Å³ and w an element's weight, G(r) = Σ wᵢ·wⱼ·ρᵢⱼ(r)/(⟨w⟩²·r) − 4πr·ρ. Here ρ = 1/13.622. For X-rays w is taken as the atomic number, and for neutrons it is the natural element's scattering length in pymatgen's table. At 300 K, in 1/Å²:

| r (Å) | X-rays | neutrons |
| --- | --- | --- |
| 1.20 | −1.11 | −1.11 |
| 1.30 | −1.20 | −1.20 |
| 1.40 | −1.29 | −1.29 |
| 1.50 | −1.38 | −1.38 |
| 1.60 | −1.48 | −1.48 |
| 1.70 | −1.57 | −1.57 |
| 1.80 | −1.63 | −1.56 |
| 1.90 | −1.25 | 0.04 |
| 2.00 | −0.67 | 2.18 |
| 2.10 | −0.88 | 0.57 |
| 2.20 | 0.54 | 1.94 |
| 2.30 | 0.47 | 1.73 |
| 2.40 | −1.21 | −0.56 |
| 2.50 | −1.89 | −1.55 |
| 2.60 | −1.93 | −1.74 |
| 2.70 | −1.38 | −1.14 |
| 2.80 | −0.77 | −0.22 |
| 2.90 | −0.82 | 0.57 |
| 3.00 | −0.79 | 1.20 |
| 3.10 | 0.80 | 1.42 |
| 3.20 | 3.90 | 1.36 |
| 3.30 | 4.01 | 0.91 |
| 3.40 | 4.42 | 1.66 |
| 3.50 | 7.19 | 1.66 |
| 3.60 | 5.20 | −0.50 |
| 3.70 | 0.70 | −2.13 |
| 3.80 | −1.88 | −2.22 |
| 3.90 | −2.30 | −1.02 |
| 4.00 | −1.72 | 0.93 |
| 4.10 | −1.00 | 2.26 |
| 4.20 | −1.20 | 1.43 |
| 4.30 | −1.97 | −0.57 |
| 4.40 | −1.35 | −1.19 |
| 4.50 | 0.02 | −0.32 |
| 4.60 | −0.60 | 0.16 |
| 4.70 | −1.23 | 0.03 |
| 4.80 | −1.88 | −0.72 |
| 4.90 | −2.14 | −1.32 |
| 5.00 | −0.89 | −0.77 |
| 5.10 | −0.46 | −0.37 |
| 5.20 | −1.59 | −0.73 |
| 5.30 | −2.04 | −1.02 |
| 5.40 | −1.34 | −1.04 |
| 5.50 | 0.34 | 0.02 |
| 5.60 | 2.95 | 2.22 |
| 5.70 | 4.35 | 3.48 |
| 5.80 | 3.49 | 2.66 |
| 5.90 | 3.12 | 1.98 |
| 6.00 | 3.72 | 1.83 |
| 6.10 | 2.33 | 0.34 |
| 6.20 | −0.96 | −1.72 |
| 6.30 | −2.27 | −2.24 |
| 6.40 | −1.17 | −1.52 |
| 6.50 | −0.37 | −1.52 |
| 6.60 | −1.07 | −2.36 |
| 6.70 | −1.30 | −2.41 |
| 6.80 | −0.62 | −1.37 |
| 6.90 | −0.31 | −0.16 |
| 7.00 | 0.14 | 0.97 |
| 7.10 | 1.52 | 1.82 |
| 7.20 | 2.23 | 1.95 |
| 7.30 | 0.93 | 1.25 |
| 7.40 | −0.92 | 0.64 |
| 7.50 | −1.65 | 1.29 |
| 7.60 | −1.13 | 1.87 |
| 7.70 | −0.31 | 1.22 |
| 7.80 | −0.05 | 0.35 |
| 7.90 | −1.16 | −0.52 |
| 8.00 | −2.14 | −1.45 |

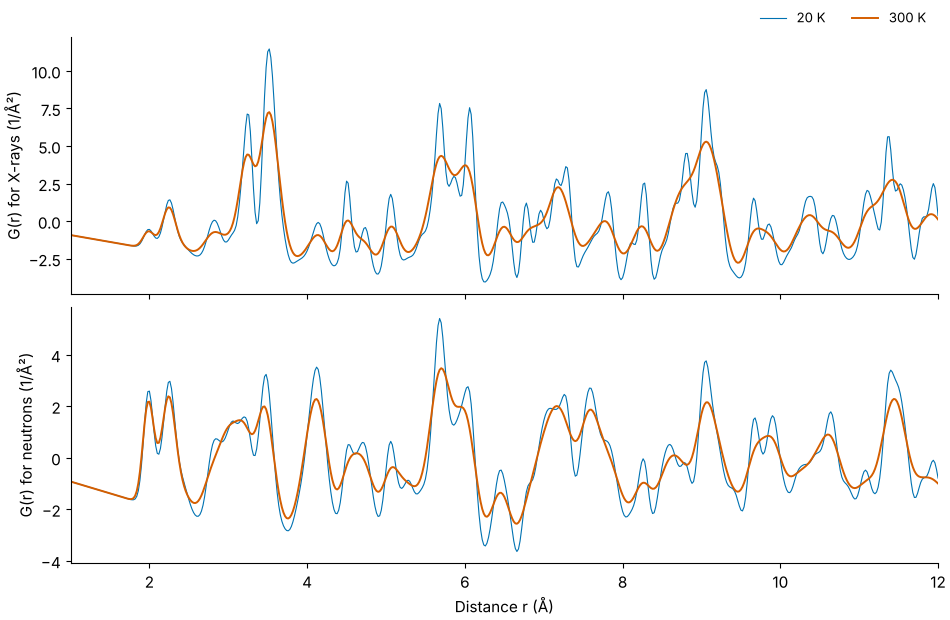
The reduced pair distribution function of S27 at 20 and 300 K, weighted for X-rays and for neutrons. The peaks' widths come from harmonic vibration alone, with no instrument's blur.

#### Kinetic energies and isotopes

An atom's kinetic energy K is half of its share of every mode's energy, and its mean force constant is its mass times its mean square angular frequency. K exceeds the classical 3kT/2 by an amount that, when hot, goes as the force constant over the mass, so among one element's sites the stiffest draws the heavy isotopes most. Modes too soft to count elsewhere are given their classical energy here. For a nominal isotope one unit heavier than the element's mean mass m, whether or not it has one, ln β = (K/kT − 3/2)/(m + 1), to first order in the mass. For the first site below at 300 K that is (48.612/25.852 − 1.5)/(16.00 + 1) = 22.38×10⁻³. Between two phases at equilibrium the difference of their 1000 ln β is the vibrational part of the fractionation, per thousand. In the heaviest elements the nucleus's size matters more.

| Element | Atoms | Nearest neighbour (Å) | K at 20 K (meV) | K at 300 K | K at 600 K | Force constant (N/m) | 1000 ln β at 300 K | At 600 K |
| --- | --- | --- | --- | --- | --- | --- | --- | --- |
| O | 1 | 2.254 | 33.553 | 48.612 | 82.709 | 133 | 22.38 | 5.86 |
| O | 1 | 2.252 | 34.340 | 48.996 | 82.914 | 138 | 23.25 | 6.10 |
| O | 1 | 2.250 | 32.472 | 48.026 | 82.392 | 125 | 21.04 | 5.50 |
| O | 1 | 2.253 | 32.408 | 48.036 | 82.399 | 125 | 21.07 | 5.51 |
| O | 1 | 2.011 | 35.531 | 49.852 | 83.398 | 151 | 25.20 | 6.65 |
| O | 1 | 1.980 | 30.143 | 47.681 | 82.281 | 123 | 20.26 | 5.38 |
| O | 1 | 1.965 | 40.143 | 52.858 | 85.095 | 196 | 32.04 | 8.58 |
| O | 1 | 1.967 | 39.505 | 52.297 | 84.756 | 187 | 30.76 | 8.19 |
| O | 1 | 1.989 | 30.499 | 47.776 | 82.327 | 124 | 20.48 | 5.43 |
| O | 1 | 2.016 | 35.521 | 49.864 | 83.407 | 151 | 25.23 | 6.66 |
| O | 1 | 2.253 | 32.179 | 47.934 | 82.346 | 123 | 20.83 | 5.45 |
| O | 1 | 2.252 | 32.942 | 48.254 | 82.514 | 128 | 21.56 | 5.64 |
| O | 1 | 2.252 | 34.574 | 49.109 | 82.974 | 140 | 23.51 | 6.16 |
| O | 1 | 2.189 | 28.266 | 46.748 | 81.765 | 109 | 18.14 | 4.79 |
| O | 1 | 1.971 | 39.259 | 52.387 | 84.842 | 190 | 30.97 | 8.29 |
| O | 1 | 2.013 | 37.194 | 50.666 | 83.835 | 162 | 27.05 | 7.14 |
| O | 1 | 1.978 | 39.248 | 52.294 | 84.781 | 188 | 30.76 | 8.22 |
| O | 1 | 1.961 | 40.813 | 53.344 | 85.378 | 204 | 33.14 | 8.90 |
| O | 1 | 1.998 | 30.372 | 47.656 | 82.255 | 122 | 20.20 | 5.35 |
| O | 1 | 2.011 | 35.597 | 49.930 | 83.447 | 152 | 25.38 | 6.70 |
| Mg | 1 | 1.977 | 30.892 | 47.729 | 82.276 | 185 | 13.68 | 3.61 |
| Mg | 1 | 1.975 | 30.705 | 47.674 | 82.248 | 184 | 13.60 | 3.59 |
| Mg | 1 | 1.971 | 31.688 | 48.274 | 82.583 | 198 | 14.52 | 3.84 |
| Mg | 1 | 1.991 | 30.380 | 47.411 | 82.097 | 178 | 13.20 | 3.47 |
| Zn | 1 | 1.980 | 17.145 | 41.835 | 79.127 | 165 | 1.78 | 0.46 |
| Zn | 1 | 1.965 | 17.381 | 41.990 | 79.210 | 173 | 1.87 | 0.48 |
| Zn | 1 | 1.967 | 17.229 | 41.941 | 79.185 | 171 | 1.84 | 0.47 |
| Zn | 1 | 1.961 | 17.263 | 41.997 | 79.218 | 174 | 1.88 | 0.48 |
| Cd | 1 | 2.193 | 13.246 | 40.628 | 78.500 | 169 | 0.63 | 0.16 |
| Cd | 1 | 2.189 | 13.302 | 40.646 | 78.509 | 171 | 0.64 | 0.16 |
| Cd | 1 | 2.253 | 12.584 | 40.395 | 78.377 | 147 | 0.55 | 0.14 |
| Cd | 1 | 2.190 | 12.913 | 40.508 | 78.437 | 158 | 0.59 | 0.15 |
| Cd | 1 | 2.192 | 12.890 | 40.505 | 78.436 | 158 | 0.59 | 0.15 |
| Cd | 1 | 2.253 | 12.653 | 40.410 | 78.385 | 149 | 0.56 | 0.14 |
| Cd | 1 | 2.202 | 13.236 | 40.626 | 78.499 | 169 | 0.63 | 0.16 |
| Cd | 1 | 2.184 | 13.315 | 40.749 | 78.565 | 181 | 0.67 | 0.17 |
| Ba | 1 | 2.786 | 9.544 | 39.694 | 78.019 | 101 | 0.26 | 0.06 |
| Ba | 1 | 2.792 | 9.488 | 39.699 | 78.021 | 102 | 0.26 | 0.07 |
| Ba | 1 | 2.801 | 9.270 | 39.626 | 77.984 | 93 | 0.24 | 0.06 |
| Ba | 1 | 2.771 | 9.610 | 39.719 | 78.032 | 104 | 0.26 | 0.07 |

### Limits

As a test, six supercells were drawn from the harmonic phonons' own distribution of displacements, with zero-point motion. This is the rms force that the harmonic constants miss in them, as a share of the whole, at the first of 100, 300 and 600 K where it passes 40%. The test's supercell is smaller than the phonons', and has harmonic constants of its own. A large share need not shift an element's mean frequency much.

| T (K) | All atoms of S27 | O | Mg | Zn | Cd | Ba |
| --- | --- | --- | --- | --- | --- | --- |
| 600 | 39% | 39% | 42% | 41% | 36% | 35% |

The motion is harmonic, so the peaks are symmetric. These values have no error bar of their own. For Mg in S27 42% of the rms force isn't harmonic at 600 K, so that element's motion is rough from there. No separate long-range electric term is added to the phonons, so the splitting of longitudinal from transverse optical modes is missing at Γ and rough near it. Neutrons are strongly absorbed by natural Cd, and that absorption is left out.

## Optical properties of BaMgZnCd2O5 in polymorph S27

It is one ordered structure, in space group Cm.

#### Set-up

The cell has 40 atoms, and these vectors in Å, which fix the axes x, y and z and all fractional coordinates: a₁ = (0.0000, 3.4891, 0.0000); a₂ = (-0.0008, 0.0000, 4.4974); a₃ = (34.9006, -1.7445, 0.0020). The ground state is that of r²SCAN+rVV10 in VASP, at 600 eV on a 5×4×1 mesh, with 312 valence electrons.

```
       N       E                     dE             d eps       ncg     rms          rms(c)
DAV:   1    -0.512580589551E+03   -0.51258E+03   -0.89574E+00  6256   0.168E+01    0.458E+00
DAV:   2    -0.512535706324E+03    0.44883E-01   -0.61197E-01  7240   0.802E+00    0.153E+00
DAV:   3    -0.512524125627E+03    0.11581E-01   -0.10544E-01  7392   0.247E+00    0.800E-01
DAV:   4    -0.512522889833E+03    0.12358E-02   -0.21131E-02  7392   0.101E+00    0.288E-01
DAV:   5    -0.512522835509E+03    0.54324E-04   -0.63458E-03  7552   0.694E-01    0.118E-01
DAV:   6    -0.512522726592E+03    0.10892E-03   -0.99834E-04  7192   0.337E-01    0.578E-02
DAV:   7    -0.512522746167E+03   -0.19576E-04   -0.35410E-04  7376   0.138E-01    0.439E-02
DAV:   8    -0.512522721885E+03    0.24283E-04   -0.41157E-05  4448   0.620E-02    0.187E-02
DAV:   9    -0.512522713157E+03    0.87281E-05   -0.57983E-05  4912   0.478E-02
   1 F= -.51252271E+03 E0= -.51252271E+03  d E =-.530483E-18
```

Its density was then held while many empty bands were found on other meshes. ε₂ is the sum of the squared dipoles of all the vertical transitions at each energy, broadened by Gaussians of 0.1 eV, since tetrahedra need too much memory in so large a cell. This treats electrons and holes as independent, so it has no excitons, no local fields and no transitions that need a phonon. These are the optical run's main settings.

```
ENCUT = 600
NBANDS = 318
ISMEAR = 0
SIGMA = 0.1
METAGGA = R2SCAN
LUSE_VDW = True
BPARAM = 11.95
CPARAM = 0.0093
ICHARG = 11
LOPTICS = True
OMEGAMAX = 120
NEDOS = 12001
CSHIFT = 1e-06
```

#### Convergence

Both meshes are moved off Γ by half a step, along each axis that has more than one point. A point that lies right on a light band's edge gives that edge too much weight, and here the edge is at Γ.

On the 7×5×1 mesh VASP's real part begins with the static tensor:

```
  frequency dependent      REAL DIELECTRIC FUNCTION (independent particle, no local field effects) density-density
     E(ev)        X           Y           Z
    0.000000    4.350701    4.184795    4.363237
```

On the 9×7×1 mesh VASP's real part begins with the static tensor:

```
  frequency dependent      REAL DIELECTRIC FUNCTION (independent particle, no local field effects) density-density
     E(ev)        X           Y           Z
    0.000000    4.354186    4.203374    4.370004
```

| Mesh | Distinct points | Bands | Complete to (eV) | Least direct gap (eV) | ε₁(0) along x | Along y | Along z | Mean |
| --- | --- | --- | --- | --- | --- | --- | --- | --- |
| 7×5×1 | 18 | 320 | 21.73 | 1.705 | 4.350 | 4.185 | 4.363 | 4.299 |
| 9×7×1 | 32 | 320 | 21.51 | 1.524 | 4.353 | 4.202 | 4.369 | 4.308 |

A run is complete up to its top band's lowest level, measured from the valence top. VASP rounds the number of bands up to suit its processors, so two meshes can have unlike numbers. The finer mesh is the one used from here on. As a check, the static limit was also summed directly from the dipoles at the mesh's points, as ε = 1 + (8π e²/V) Σ w r²/ΔE, where r² is the squared dipole as a mean over x, y and z, with e² = 14.400 eV Å, V = 547.65 Å³ and w each point's weight with its spins. That gives 4.309, against 4.309 from VASP. Up to 19 eV, where both runs are complete, this sum is 4.105 on the coarser mesh and 4.114 on the finer. The table shows how this sum and the oscillator strengths build up with the transitions' energy.

| Up to (eV) | ε₁(0) so far | Electrons' worth of strength |
| --- | --- | --- |
| 2 | 1.091 | 0.12 |
| 3 | 1.292 | 0.68 |
| 4 | 1.582 | 2.13 |
| 5 | 1.876 | 4.49 |
| 6 | 2.152 | 7.84 |
| 7 | 2.468 | 13.16 |
| 8 | 2.741 | 19.24 |
| 9 | 2.954 | 25.34 |
| 10 | 3.182 | 33.50 |
| 12 | 3.534 | 50.22 |
| 14 | 3.739 | 63.94 |
| 16 | 3.928 | 80.82 |
| 18 | 4.067 | 96.64 |
| 20 | 4.172 | 111.87 |
| 22 | 4.238 | 123.11 |
| 24 | 4.267 | 129.24 |
| 26 | 4.287 | 134.03 |
| 28 | 4.299 | 137.59 |
| 30 | 4.306 | 139.79 |
| all | 4.309 | 141.00 |

A complete set of bands would give about the cell's 312 electrons, so 171 are missing, all in transitions above 21.51 eV. One electron's strength at the energy ΔE adds (4π e² ħ²/mV)/ΔE² = 2.52 eV²/ΔE² to the static permittivity. So the permittivity here is too low, by at most 171 × 2.52/21.51² = 0.93, and by less as far as those transitions lie higher.

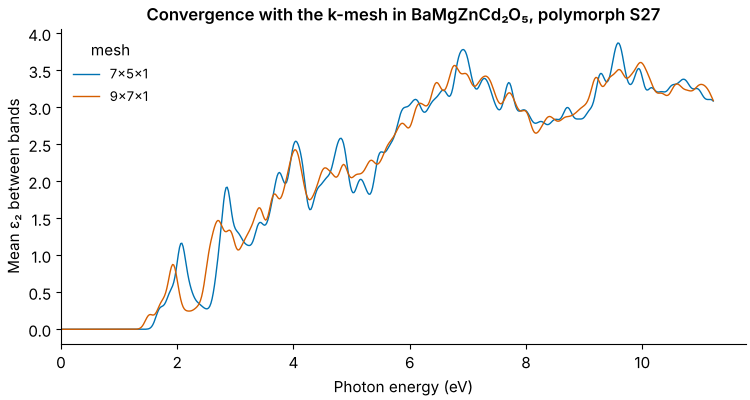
The mean ε₂ of transitions between bands on each k-mesh, as calculated, with no shift and no further smoothing.

#### The gap

The band edges were sought on the finer mesh and in a further run at the held density, at Γ and at the band edges' own points. These are VASP's levels in eV round the gap, where the edges and the least direct gap lie.

```
 k-point    32 :       0.5000    0.5000    0.0000
  band No.  band energies     occupation
    155       4.5835      2.00000
    156       4.6036      2.00000
    157       7.6967      0.00000
    158       7.9006      0.00000
 k-point     3 :       0.0000    0.0000    0.0000
  band No.  band energies     occupation
    155       3.9634      2.00000
    156       4.1505      2.00000
    157       5.3861      0.00000
    158       5.6306      0.00000
```

So r²SCAN+rVV10 has the valence top at (0.5, 0.5, 0) and the conduction bottom at Γ, and its gap is 5.3861 − 4.6036 = 0.782 eV. The least direct gap is 1.236 eV, at Γ.

A semilocal functional tends to make gaps too narrow, so the levels were calculated again in the hybrid HSE06. A gap needs fewer k-points than a spectrum does. It was run at 500 eV on a 4×4×1 mesh, with the band edges' own points added at no weight where the mesh lacks them. r²SCAN was run first with the same settings and no rVV10, to give the starting orbitals and a gap to compare with.

```
 k-point    10 :       0.5000    0.5000    0.0000
  band No.  band energies     occupation
    155       4.6029      2.00000
    156       4.6241      2.00000
    157       7.7679      0.00000
    158       7.9728      0.00000
 k-point     1 :       0.0000    0.0000    0.0000
  band No.  band energies     occupation
    155       3.9870      2.00000
    156       4.1708      2.00000
    157       5.4379      0.00000
    158       5.6871      0.00000
```

Its gap is 5.4379 − 4.6241 = 0.814 eV, and its least direct gap among these few points 1.267 eV. The hybrid then took these settings and cycles.

```
ENCUT = 500
NBANDS = 168
GGA = PE
LHFCALC = True
HFSCREEN = 0.20787
PRECFOCK = Fast
```

```
       N       E                     dE             d eps       ncg     rms          rms(c)
DAV:   1    -0.244877720629E+03   -0.24488E+03   -0.52587E+00  6060   0.352E+01    0.259E+00
DAV:   2    -0.244987401869E+03   -0.10968E+00   -0.88107E-01  5688   0.482E+00    0.237E+00
DAV:   3    -0.244987693596E+03   -0.29173E-03   -0.59480E-02  6036   0.207E+00    0.170E+00
DAV:   4    -0.244987092114E+03    0.60148E-03   -0.15105E-02  5000   0.119E+00    0.128E+00
DAV:   5    -0.244986861727E+03    0.23039E-03   -0.20167E-03  2684   0.481E-01    0.949E-01
DAV:   6    -0.244986670822E+03    0.19090E-03   -0.13969E-03  2392   0.262E-01    0.705E-01
DAV:   7    -0.244986550599E+03    0.12022E-03   -0.56892E-04  2144   0.200E-01
   1 F= -.24498655E+03 E0= -.24498655E+03  d E =-.185151E-28
```

These are its levels at every point that was run.

```
 k-point     1 :       0.0000    0.0000    0.0000
  band No.  band energies     occupation
    155       3.2065      2.00000
    156       3.3242      2.00000
    157       5.5187      0.00000
    158       5.8327      0.00000
 k-point     2 :       0.2500    0.0000    0.0000
  band No.  band energies     occupation
    155       2.7816      2.00000
    156       2.8198      2.00000
    157       7.1762      0.00000
    158       7.2840      0.00000
 k-point     3 :       0.5000    0.0000    0.0000
  band No.  band energies     occupation
    155       2.5612      2.00000
    156       2.5662      2.00000
    157       9.5393      0.00000
    158       9.5590      0.00000
 k-point     4 :       0.0000    0.2500    0.0000
  band No.  band energies     occupation
    155       3.1813      2.00000
    156       3.2222      2.00000
    157       6.7920      0.00000
    158       6.9361      0.00000
 k-point     5 :       0.2500    0.2500    0.0000
  band No.  band energies     occupation
    155       3.1412      2.00000
    156       3.2536      2.00000
    157       7.7638      0.00000
    158       7.9638      0.00000
 k-point     6 :       0.5000    0.2500    0.0000
  band No.  band energies     occupation
    155       2.9892      2.00000
    156       3.0316      2.00000
    157       8.6559      0.00000
    158       8.7874      0.00000
 k-point     7 :      -0.2500    0.2500    0.0000
  band No.  band energies     occupation
    155       3.1411      2.00000
    156       3.2536      2.00000
    157       7.7638      0.00000
    158       7.9638      0.00000
 k-point     8 :       0.0000    0.5000    0.0000
  band No.  band energies     occupation
    155       3.4765      2.00000
    156       3.4785      2.00000
    157       8.8619      0.00000
    158       8.8892      0.00000
 k-point     9 :       0.2500    0.5000    0.0000
  band No.  band energies     occupation
    155       3.6437      2.00000
    156       3.7963      2.00000
    157       8.7722      0.00000
    158       8.7755      0.00000
 k-point    10 :       0.5000    0.5000    0.0000
  band No.  band energies     occupation
    155       3.8380      2.00000
    156       3.9517      2.00000
    157       7.9544      0.00000
    158       8.1425      0.00000
 k-point    11 :       0.4286    0.4000    0.0000
  band No.  band energies     occupation
    155       3.6747      2.00000
    156       3.7806      2.00000
    157       8.1430      0.00000
    158       8.2760      0.00000
```

The valence top lies at (0.5, 0.5, 0) and the conduction bottom at Γ, so the gap is 5.5187 − 3.9517 = 1.567 eV. Among these points the least direct gap is 2.195 eV, at Γ. At the same settings the hybrid thus changes the gap by +0.753 eV. Those settings, with no rVV10, a lower cutoff and fewer points, take the gap from r²SCAN+rVV10's 0.782 to 0.814 eV, which no error bar here covers. Against the gap of the spectrum's own bands, HSE06's lies 1.5670 − 0.7825 = 0.7845 eV higher. Moving all their empty levels up by that puts their least direct gap at 1.236 + 0.785 = 2.02 eV.

For an error bar both were run again on a 3×3×1 mesh. First r²SCAN, then HSE06:

```
 k-point     6 :       0.4286    0.4000    0.0000
  band No.  band energies     occupation
    155       4.4528      1.98318
    156       4.4632      1.94253
    157       7.9408      0.00000
    158       8.1021      0.00000
 k-point     1 :       0.0000    0.0000    0.0000
  band No.  band energies     occupation
    155       3.9956      2.00000
    156       4.1753      2.00000
    157       5.4485      0.00000
    158       5.6867      0.00000
```

```
 k-point     6 :       0.4286    0.4000    0.0000
  band No.  band energies     occupation
    155       3.6817      1.99290
    156       3.7820      0.04202
    157       8.1410      0.00000
    158       8.2851      0.00000
 k-point     1 :       0.0000    0.0000    0.0000
  band No.  band energies     occupation
    155       3.2137      2.00000
    156       3.3210      2.00000
    157       5.5360      0.00000
    158       5.8365      0.00000
```

Filled bands are counted from the number of electrons, so the lower half of each point's levels is filled. VASP prints other occupations for some, since it smears them, and points of no weight don't set its Fermi level.

Here the gaps are 5.4485 − 4.4632 = 0.985 eV and 5.5360 − 3.7820 = 1.754 eV, so the hybrid's change is +0.769 eV. HSE06's gaps on the two meshes differ by |1.5670 − 1.7540| = 0.1870 eV.

Heavy atoms' orbitals make up part of the band edges, so r²SCAN was also run with spinors and spin–orbit coupling, self-consistently on a 4×3×1 mesh with the band edges' own points added. These are the edges without the coupling, and then with it, where each level holds one electron.

```
 k-point     8 :       0.4286    0.4000    0.0000
  band No.  band energies     occupation
    155       4.4501      1.96488
    156       4.4607      1.89282
    157       7.9413      0.00000
    158       8.0954      0.00000
 k-point     1 :       0.0000    0.0000    0.0000
  band No.  band energies     occupation
    155       3.9889      2.00000
    156       4.1714      2.00000
    157       5.4402      0.00000
    158       5.6857      0.00000
```

```
 k-point    13 :       0.4286    0.4000    0.0000
  band No.  band energies     occupation
    309       4.4482      0.97240
    310       4.4550      0.94524
    311       4.4624      0.89420
    312       4.4655      0.86472
    313       7.9363      0.00000
    314       7.9385      0.00000
    315       8.0888      0.00000
    316       8.0928      0.00000
 k-point     1 :       0.0000    0.0000    0.0000
  band No.  band energies     occupation
    309       4.0210      1.00000
    310       4.0210      1.00000
    311       4.1785      1.00000
    312       4.1785      1.00000
    313       5.4406      0.00000
    314       5.4406      0.00000
    315       5.6859      0.00000
    316       5.6859      0.00000
```

The gap goes from 5.4402 − 4.4607 = 0.979 eV to 5.4406 − 4.4655 = 0.975 eV, a change of -0.004 eV. Added to HSE06's gap, that gives 1.56 eV. The spectrum below leaves the coupling out.

#### Which transitions are allowed

A transition's oscillator strength along an axis is f = ΔE |r|² / (ħ²/2m), with r the dipole between its two states, read from VASP's file WAVEDER. It is added up over degenerate levels, for one spin. ħ²/2m is 3.810 eV Å². Here and below, physical constants are CODATA's. V1 is the highest filled band and C1 the lowest empty one. Here a transition counts as allowed if f reaches 0.05 along some axis, as forbidden if it stays under 0.001, and as weak in between. These are the lowest at the points of the further run, among those from at most the 11 highest filled bands to at most the 7 lowest empty ones, with r²SCAN+rVV10's own energies.

At (0.056, 0.071, 0):

| ΔE (eV) | From | To | r² along x, y, z (Å²) | f along x | f along y | f along z | Kind |
| --- | --- | --- | --- | --- | --- | --- | --- |
| 1.524 | V1 (O p 78% and Zn d 16%) | C1 (Cd s 39%, O p 32% and O s 17%) | 0.0043, 0.6263, 0.1124 | 0.0017 | 0.2505 | 0.0450 | allowed |
| 1.675 | V2 (O p 92%) | C1 (Cd s 39%, O p 32% and O s 17%) | 0.0079, 0.2826, 0.2321 | 0.0035 | 0.1242 | 0.1020 | allowed |
| 1.714 | V3 (O p 90%) | C1 (Cd s 39%, O p 32% and O s 17%) | 0.0015, 0.0564, 0.0451 | 0.0007 | 0.0254 | 0.0203 | weak |
| 1.728 | V1 (O p 78% and Zn d 16%) | C2 (Cd s 40%, O p 32% and O s 16%) | 0.0350, 0.0106, 0.0009 | 0.0159 | 0.0048 | 0.0004 | weak |
| 1.738 | V4 (O p 85%) | C1 (Cd s 39%, O p 32% and O s 17%) | 0.3612, 0.0022, 0.1354 | 0.1647 | 0.0010 | 0.0617 | allowed |
| 1.777 | V5 (O p 89%) | C1 (Cd s 39%, O p 32% and O s 17%) | 0.0363, 0.0027, 0.0573 | 0.0169 | 0.0013 | 0.0267 | weak |
| 1.793 | V6 (O p 91%) | C1 (Cd s 39%, O p 32% and O s 17%) | 0.0520, 0.1519, 0.0649 | 0.0245 | 0.0715 | 0.0306 | allowed |
| 1.832 | V7 (O p 88%) | C1 (Cd s 39%, O p 32% and O s 17%) | 0.4083, 0.0007, 0.1240 | 0.1963 | 0.0003 | 0.0596 | allowed |
| 1.878 | V2 (O p 92%) | C2 (Cd s 40%, O p 32% and O s 16%) | 0.0062, 0.0005, 0.0002 | 0.0031 | 0.0002 | 0.0001 | weak |
| 1.912 | V8 (O p 80% and Zn d 12%) | C1 (Cd s 39%, O p 32% and O s 17%) | 1.2837, 0.0351, 0.0099 | 0.6441 | 0.0176 | 0.0050 | allowed |
| 1.918 | V3 (O p 90%) | C2 (Cd s 40%, O p 32% and O s 16%) | 0.0007, 0.9007, 0.1108 | 0.0003 | 0.4533 | 0.0558 | allowed |
| 1.941 | V4 (O p 85%) | C2 (Cd s 40%, O p 32% and O s 16%) | 0.0118, 0.2350, 0.0307 | 0.0060 | 0.1197 | 0.0156 | allowed |

At (0.429, 0.4, 0):

| ΔE (eV) | From | To | r² along x, y, z (Å²) | f along x | f along y | f along z | Kind |
| --- | --- | --- | --- | --- | --- | --- | --- |
| 3.431 | V1 (O p 74% and Cd d 22%) | C1 (Cd p 30%, Ba d 26%, O p 22% and Cd d 12%) | 0.0000, 0.0252, 0.0342 | 0.0000 | 0.0227 | 0.0308 | weak |
| 3.443 | V2 (O p 73% and Zn d 16%) | C1 (Cd p 30%, Ba d 26%, O p 22% and Cd d 12%) | 0.0001, 0.0004, 0.0020 | 0.0001 | 0.0004 | 0.0018 | weak |
| 3.581 | V1 (O p 74% and Cd d 22%) | C2 (Cd p 35%, O p 21% and Ba d 21%) | 0.0005, 0.0033, 0.0087 | 0.0005 | 0.0031 | 0.0082 | weak |
| 3.593 | V2 (O p 73% and Zn d 16%) | C2 (Cd p 35%, O p 21% and Ba d 21%) | 0.0043, 0.0370, 0.0553 | 0.0040 | 0.0349 | 0.0521 | allowed |
| 3.675 | V3 (O p 76% and Cd d 17%) | C1 (Cd p 30%, Ba d 26%, O p 22% and Cd d 12%) | 0.0002, 0.0001, 0.0006 | 0.0002 | 0.0001 | 0.0006 | forbidden |
| 3.708 | V1 (O p 74% and Cd d 22%) | C3 (Cd p 30%, Ba d 25% and O p 22%) | 0.0033, 0.0060, 0.0459 | 0.0032 | 0.0058 | 0.0447 | weak |
| 3.720 | V2 (O p 73% and Zn d 16%) | C3 (Cd p 30%, Ba d 25% and O p 22%) | 0.0002, 0.0135, 0.0001 | 0.0001 | 0.0131 | 0.0001 | weak |
| 3.721 | V4 (O p 76% and Cd d 18%) | C1 (Cd p 30%, Ba d 26%, O p 22% and Cd d 12%) | 0.0007, 0.0037, 0.1085 | 0.0007 | 0.0036 | 0.1059 | allowed |
| 3.757 | V1 (O p 74% and Cd d 22%) | C4 (Cd p 29%, Ba d 27% and O p 22%) | 0.0087, 0.0020, 0.1052 | 0.0086 | 0.0020 | 0.1038 | allowed |
| 3.759 | V5 (O p 73% and Zn d 20%) | C1 (Cd p 30%, Ba d 26%, O p 22% and Cd d 12%) | 0.0010, 0.0003, 0.0019 | 0.0010 | 0.0003 | 0.0019 | weak |
| 3.768 | V2 (O p 73% and Zn d 16%) | C4 (Cd p 29%, Ba d 27% and O p 22%) | 0.0000, 0.0117, 0.0127 | 0.0000 | 0.0116 | 0.0126 | weak |
| 3.786 | V6 (O p 74% and Zn d 21%) | C1 (Cd p 30%, Ba d 26%, O p 22% and Cd d 12%) | 0.0045, 0.0004, 0.0051 | 0.0045 | 0.0004 | 0.0051 | weak |

At Γ:

| ΔE (eV) | From | To | r² along x, y, z (Å²) | f along x | f along y | f along z | Kind |
| --- | --- | --- | --- | --- | --- | --- | --- |
| 1.236 | V1 (O p 78% and Zn d 17%) | C1 (Cd s 41%, O p 28% and O s 19%) | 0.0000, 1.7082, 0.0000 | 0.0000 | 0.5540 | 0.0000 | allowed |
| 1.423 | V2 (O p 93%) | C1 (Cd s 41%, O p 28% and O s 19%) | 0.0011, 0.0000, 0.6505 | 0.0004 | 0.0000 | 0.2429 | allowed |
| 1.438 | V3 (O p 92%) | C1 (Cd s 41%, O p 28% and O s 19%) | 0.0000, 0.8063, 0.0000 | 0.0000 | 0.3044 | 0.0000 | allowed |
| 1.447 | V4 (O p 89%) | C1 (Cd s 41%, O p 28% and O s 19%) | 0.0000, 0.3605, 0.0000 | 0.0000 | 0.1369 | 0.0000 | allowed |
| 1.480 | V1 (O p 78% and Zn d 17%) | C2 (Cd s 42%, O p 31% and O s 17%) | 0.0000, 0.0077, 0.0000 | 0.0000 | 0.0030 | 0.0000 | weak |
| 1.486 | V5 (O p 92%) | C1 (Cd s 41%, O p 28% and O s 19%) | 0.0074, 0.0000, 0.6668 | 0.0029 | 0.0000 | 0.2601 | allowed |
| 1.497 | V6 (O p 90%) | C1 (Cd s 41%, O p 28% and O s 19%) | 0.0260, 0.0000, 0.3165 | 0.0102 | 0.0000 | 0.1243 | allowed |
| 1.511 | V7 (O p 93%) | C1 (Cd s 41%, O p 28% and O s 19%) | 0.0000, 0.0031, 0.0000 | 0.0000 | 0.0012 | 0.0000 | weak |
| 1.651 | V8 (O p 90%) | C1 (Cd s 41%, O p 28% and O s 19%) | 0.0078, 0.0000, 0.1200 | 0.0034 | 0.0000 | 0.0520 | allowed |
| 1.667 | V2 (O p 93%) | C2 (Cd s 42%, O p 31% and O s 17%) | 0.0006, 0.0000, 0.0015 | 0.0003 | 0.0000 | 0.0006 | forbidden |
| 1.668 | V9 (O p 69% and Zn d 22%) | C1 (Cd s 41%, O p 28% and O s 19%) | 4.0579, 0.0000, 0.0003 | 1.7765 | 0.0000 | 0.0001 | allowed |
| 1.683 | V3 (O p 92%) | C2 (Cd s 42%, O p 31% and O s 17%) | 0.0000, 0.0332, 0.0000 | 0.0000 | 0.0147 | 0.0000 | weak |

The lowest transition, at Γ, goes from O p 78% and Zn d 17% to Cd s 41%, O p 28% and O s 19%. It is allowed, with f = 0.554 along y.

#### The spectrum

These are rows of VASP's imaginary part, every 0.1 eV and then every 0.5, on the 9×7×1 mesh, from just under the gap, before any shift.

```
  frequency dependent IMAGINARY DIELECTRIC FUNCTION (independent particle, no local field effects) density-density
     E(ev)      X         Y         Z
    1.000000    0.000000    0.000000    0.000000
    1.100000    0.000000    0.000000    0.000000
    1.200000    0.000000    0.000013    0.000002
    1.300000    0.000021    0.003090    0.000554
    1.400000    0.000685    0.100125    0.018016
    1.500000    0.004406    0.450149    0.087746
    1.600000    0.054721    0.399298    0.173873
    1.700000    0.358834    0.323625    0.347116
    1.800000    0.821849    0.389981    0.322473
    1.900000    1.357874    0.937251    0.255101
    2.000000    1.063773    0.647670    0.202133
    2.100000    0.439264    0.214647    0.223829
    2.200000    0.204115    0.191667    0.343746
    2.300000    0.227461    0.313850    0.298079
    2.400000    0.361226    0.385153    0.473360
    2.500000    0.953137    0.944949    0.602596
    2.600000    1.195870    2.123346    0.489287
    2.700000    1.277315    2.325568    0.696884
    2.800000    1.571275    1.143111    1.251768
    2.900000    1.367565    0.641507    2.026178
    3.000000    1.108038    0.680424    1.610374
    3.100000    0.940166    1.049152    1.369020
    3.200000    1.284683    1.058732    1.487526
    3.300000    1.698386    1.301362    1.302363
    3.400000    1.345213    1.610361    1.953999
    3.500000    1.013280    1.442774    2.009154
    3.600000    1.318078    1.398279    2.309528
    3.700000    1.453188    1.500209    2.544574
    3.800000    1.327095    1.520049    2.559396
    3.900000    1.328317    1.657824    3.328029
    4.000000    1.612653    1.752518    3.845961
    4.100000    1.972346    1.619120    3.271816
    4.200000    1.886299    1.351329    2.418803
    4.300000    1.817762    1.247477    2.235564
    4.400000    2.079119    1.322474    2.404334
    4.500000    2.768961    1.345345    2.371639
    4.600000    2.994445    1.293851    2.155429
    4.700000    2.922361    1.380454    1.901151
    4.800000    2.918733    1.460374    2.006024
    4.900000    2.942350    1.518762    2.089907
    5.000000    2.455587    1.523538    2.196694
    5.100000    2.489241    1.574334    2.226604
    5.200000    2.620545    1.706471    2.068924
    5.300000    2.759823    1.865528    2.190381
    5.400000    2.799675    1.980989    1.966356
    5.500000    2.721508    2.182796    1.951255
    5.600000    2.653983    2.356152    2.344260
    5.700000    2.613015    2.442216    2.647207
    5.800000    2.957242    2.659418    2.577693
    5.900000    3.091337    2.792234    2.433933
    6.000000    2.927032    2.507780    2.817162
    6.100000    3.016801    2.607552    3.295131
    6.200000    3.324227    2.586306    3.217712
    6.300000    3.411140    2.527885    3.152541
    6.400000    3.294843    2.686609    3.730054
    6.500000    3.389736    2.727102    3.825591
    6.600000    3.431483    2.687209    3.627034
    6.700000    3.328010    3.022151    4.003746
    6.800000    3.287687    3.252881    4.084632
    6.900000    3.429175    3.353651    3.554339
    7.000000    3.522617    3.536144    3.214577
    7.100000    3.280529    3.497275    3.149180
    7.200000    3.144576    3.412039    3.553046
    7.300000    3.066507    3.327903    3.844072
    7.400000    3.077364    3.360732    3.567326
    7.500000    2.814952    3.290523    3.237033
    7.600000    2.691351    3.472760    3.013148
    7.700000    2.913250    3.496974    3.183925
    7.800000    2.919409    3.211827    3.146353
    7.900000    2.823070    3.031208    2.998823
    8.000000    2.823328    3.054662    2.940081
    8.100000    2.690363    2.907343    2.621081
    8.200000    2.712178    2.922583    2.373707
    8.300000    2.718749    3.049875    2.571209
    8.400000    2.878546    3.146071    2.602420
    8.500000    2.808662    3.090470    2.587406
    8.600000    2.768407    3.138034    2.583092
    8.700000    2.874945    3.110449    2.635362
    8.800000    2.966470    3.001310    2.709728
    8.900000    2.899237    3.219459    2.777932
    9.000000    3.007519    3.285889    2.788194
    9.100000    3.119664    3.482953    2.959405
    9.200000    3.154664    3.766269    3.256831
    9.300000    3.161857    3.703813    3.009963
    9.400000    2.985532    4.029913    3.080405
    9.500000    3.058571    3.916406    3.326527
    9.600000    3.224112    3.598009    3.719152
    9.700000    3.233786    3.543660    3.470050
    9.800000    3.381006    3.655029    3.261924
    9.900000    3.364814    3.970971    3.321839
   10.000000    3.412678    4.170129    3.236487
   10.100000    3.350113    4.017202    2.933776
   10.200000    3.270832    3.758644    2.724982
   10.300000    3.339236    3.556671    2.663949
   10.400000    3.465868    3.475007    2.545763
   10.500000    3.573822    3.490984    2.631514
   10.600000    3.476557    3.687756    2.806955
   10.700000    3.248857    3.742282    2.776169
   10.800000    3.256161    3.702168    2.724619
   10.900000    3.314361    3.568615    2.874350
   11.000000    3.381362    3.422628    3.138242
   11.100000    3.484754    3.217585    3.109572
   11.200000    3.459758    2.959591    2.959600
   11.500000    2.727919    2.469705    2.576773
   12.000000    2.402076    2.190001    2.550244
   12.500000    2.082288    1.994490    2.074210
   13.000000    1.876923    2.108994    2.126049
   13.500000    2.108235    2.004284    2.145247
   14.000000    2.232897    2.080227    1.977992
   14.500000    2.061691    2.045155    2.055932
   15.000000    2.357415    2.826308    2.460016
   15.500000    2.104971    2.529663    2.250967
   16.000000    1.937804    2.262879    1.797421
   16.500000    2.088424    2.014481    1.971429
   17.000000    2.042211    1.471372    1.677776
   17.500000    1.800544    1.384734    2.217505
   18.000000    1.520955    1.458292    1.768802
   18.500000    1.241109    1.297141    1.395445
   19.000000    1.413019    1.202898    1.355412
   19.500000    2.184576    1.358284    2.062003
   20.000000    1.414005    2.118115    2.311383
   20.500000    1.118531    1.357786    1.617107
   21.000000    0.893970    0.847838    0.857263
   21.500000    0.772092    0.723962    0.719097
```

Every transition under 30 eV was moved up by the 0.785 eV that brings the gap to HSE06's, with its dipole kept, and ε₁ was found again. That takes the mean static permittivity from 4.31 to 3.95, with principal values from 3.86 to 4.00.

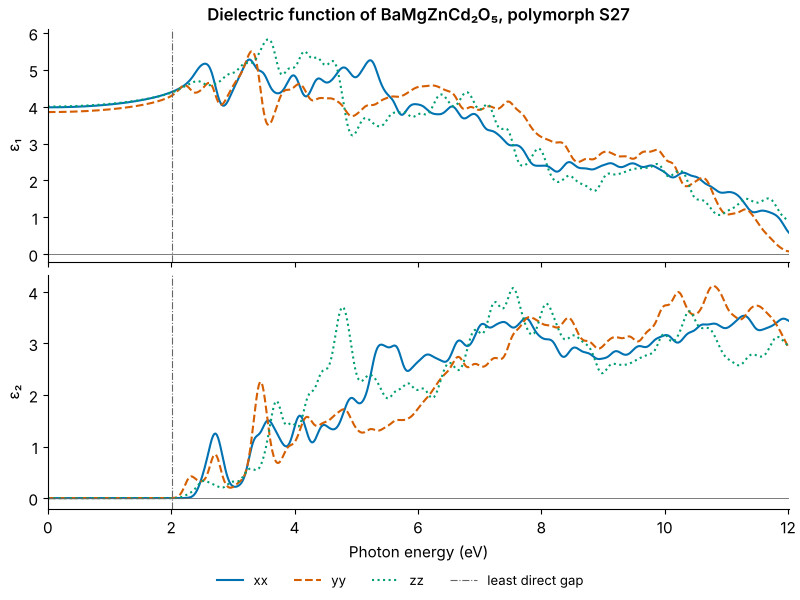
The real (top) and imaginary (bottom) diagonal parts of the dielectric tensor from independent transitions in r²SCAN+rVV10, moved up by 0.78 eV to HSE06's gap, smoothed by 0.05 eV.

The table gives the tensor that results, in the axes above, each value as a mean over 0.02 eV. The complex index is n + ik = √ε, the absorption coefficient is α = 4πk/λ, and the reflectance face on is |(√ε − 1)/(√ε + 1)|². In the table n, k and α are those of the mean of the tensor's diagonal, and R is the mean over its three principal polarisations.

| Energy (eV) | ε₁ xx | ε₁ yy | ε₁ zz | ε₁ xz | ε₂ xx | ε₂ yy | ε₂ zz | ε₂ xz | n | k | α (1/µm) | R (%) |
| --- | --- | --- | --- | --- | --- | --- | --- | --- | --- | --- | --- | --- |
| 0.0 | 3.98 | 3.86 | 4.00 | 0.00 | 0.00 | 0.00 | 0.00 | 0.00 | 1.987 | 0.000 | 0.00 | 10.9 |
| 0.5 | 4.00 | 3.87 | 4.02 | 0.00 | 0.00 | 0.00 | 0.00 | 0.00 | 1.991 | 0.000 | 0.00 | 11.0 |
| 1.0 | 4.06 | 3.93 | 4.08 | 0.00 | 0.00 | 0.00 | 0.00 | 0.00 | 2.006 | 0.000 | 0.00 | 11.2 |
| 1.1 | 4.08 | 3.95 | 4.09 | 0.00 | 0.00 | 0.00 | 0.00 | 0.00 | 2.010 | 0.000 | 0.00 | 11.3 |
| 1.2 | 4.10 | 3.96 | 4.11 | 0.00 | 0.00 | 0.00 | 0.00 | 0.00 | 2.014 | 0.000 | 0.00 | 11.3 |
| 1.3 | 4.12 | 3.99 | 4.13 | 0.00 | 0.00 | 0.00 | 0.00 | 0.00 | 2.020 | 0.000 | 0.00 | 11.4 |
| 1.4 | 4.15 | 4.01 | 4.16 | 0.00 | 0.00 | 0.00 | 0.00 | 0.00 | 2.026 | 0.000 | 0.00 | 11.5 |
| 1.5 | 4.17 | 4.04 | 4.18 | 0.00 | 0.00 | 0.00 | 0.00 | 0.00 | 2.033 | 0.000 | 0.00 | 11.6 |
| 1.6 | 4.21 | 4.07 | 4.21 | 0.00 | 0.00 | 0.00 | 0.00 | 0.00 | 2.040 | 0.000 | 0.00 | 11.7 |
| 1.7 | 4.24 | 4.11 | 4.24 | 0.00 | 0.00 | 0.00 | 0.00 | 0.00 | 2.049 | 0.000 | 0.00 | 11.8 |
| 1.8 | 4.28 | 4.16 | 4.28 | 0.00 | 0.00 | 0.00 | 0.00 | 0.00 | 2.059 | 0.000 | 0.00 | 12.0 |
| 1.9 | 4.33 | 4.21 | 4.33 | 0.00 | 0.00 | 0.00 | 0.00 | 0.00 | 2.071 | 0.000 | 0.00 | 12.2 |
| 2.0 | 4.39 | 4.29 | 4.38 | 0.00 | 0.00 | 0.00 | 0.00 | 0.00 | 2.086 | 0.000 | 0.00 | 12.4 |
| 2.1 | 4.47 | 4.41 | 4.45 | 0.00 | 0.00 | 0.01 | 0.00 | 0.00 | 2.107 | 0.001 | 0.01 | 12.7 |
| 2.2 | 4.56 | 4.62 | 4.54 | 0.00 | 0.00 | 0.16 | 0.03 | 0.00 | 2.139 | 0.015 | 0.33 | 13.2 |
| 2.3 | 4.70 | 4.49 | 4.62 | 0.00 | 0.01 | 0.48 | 0.10 | 0.00 | 2.146 | 0.045 | 1.05 | 13.3 |
| 2.4 | 4.95 | 4.35 | 4.71 | 0.00 | 0.08 | 0.35 | 0.19 | 0.00 | 2.162 | 0.047 | 1.15 | 13.5 |
| 2.5 | 5.16 | 4.46 | 4.66 | 0.00 | 0.40 | 0.32 | 0.35 | 0.01 | 2.184 | 0.082 | 2.07 | 13.9 |
| 2.6 | 5.19 | 4.71 | 4.57 | -0.01 | 0.85 | 0.45 | 0.31 | -0.01 | 2.200 | 0.122 | 3.21 | 14.2 |
| 2.7 | 4.69 | 4.45 | 4.61 | 0.01 | 1.37 | 0.98 | 0.26 | 0.00 | 2.150 | 0.202 | 5.53 | 13.8 |
| 2.8 | 4.01 | 3.94 | 4.69 | 0.01 | 1.02 | 0.56 | 0.19 | 0.00 | 2.057 | 0.144 | 4.08 | 12.2 |
| 2.9 | 4.05 | 4.25 | 4.88 | 0.01 | 0.41 | 0.20 | 0.24 | 0.01 | 2.098 | 0.067 | 1.98 | 12.6 |
| 3.0 | 4.46 | 4.57 | 4.90 | 0.00 | 0.20 | 0.19 | 0.34 | 0.01 | 2.155 | 0.057 | 1.74 | 13.4 |
| 3.1 | 4.79 | 4.80 | 5.04 | -0.01 | 0.23 | 0.32 | 0.30 | 0.01 | 2.209 | 0.065 | 2.03 | 14.2 |
| 3.2 | 5.19 | 5.14 | 5.21 | -0.01 | 0.40 | 0.40 | 0.50 | 0.00 | 2.279 | 0.095 | 3.07 | 15.3 |
| 3.3 | 5.33 | 5.62 | 5.15 | -0.01 | 1.04 | 1.06 | 0.60 | -0.01 | 2.325 | 0.194 | 6.48 | 16.2 |
| 3.4 | 4.94 | 5.20 | 5.35 | 0.00 | 1.21 | 2.22 | 0.50 | -0.01 | 2.290 | 0.286 | 9.85 | 16.2 |
| 3.5 | 4.98 | 3.68 | 5.73 | 0.02 | 1.41 | 2.22 | 0.77 | -0.01 | 2.216 | 0.331 | 11.75 | 15.6 |
| 3.6 | 4.52 | 3.45 | 5.91 | 0.02 | 1.54 | 1.08 | 1.37 | 0.02 | 2.172 | 0.306 | 11.15 | 14.3 |
| 3.7 | 4.35 | 3.94 | 5.30 | -0.01 | 1.29 | 0.64 | 2.06 | 0.01 | 2.152 | 0.309 | 11.60 | 14.1 |
| 3.8 | 4.39 | 4.43 | 4.74 | 0.00 | 1.05 | 0.76 | 1.51 | 0.00 | 2.142 | 0.258 | 9.93 | 13.8 |
| 3.9 | 4.71 | 4.44 | 5.10 | -0.02 | 0.97 | 1.04 | 1.42 | 0.02 | 2.195 | 0.260 | 10.27 | 14.5 |
| 4.0 | 4.94 | 4.54 | 4.99 | -0.02 | 1.39 | 1.04 | 1.45 | -0.01 | 2.216 | 0.292 | 11.83 | 15.0 |
| 4.1 | 4.45 | 4.66 | 5.43 | 0.00 | 1.69 | 1.38 | 1.35 | -0.01 | 2.227 | 0.331 | 13.74 | 15.4 |
| 4.2 | 4.20 | 4.34 | 5.50 | 0.00 | 1.25 | 1.65 | 2.03 | -0.01 | 2.195 | 0.374 | 15.92 | 15.1 |
| 4.3 | 4.60 | 4.12 | 5.27 | 0.02 | 1.00 | 1.42 | 2.02 | 0.00 | 2.186 | 0.339 | 14.76 | 14.8 |
| 4.4 | 4.83 | 4.26 | 5.36 | 0.00 | 1.36 | 1.41 | 2.40 | 0.02 | 2.229 | 0.386 | 17.23 | 15.7 |
| 4.5 | 4.62 | 4.21 | 5.05 | -0.02 | 1.43 | 1.48 | 2.48 | 0.01 | 2.190 | 0.411 | 18.72 | 15.3 |
| 4.6 | 4.70 | 4.25 | 5.30 | -0.02 | 1.32 | 1.55 | 2.65 | 0.00 | 2.219 | 0.415 | 19.35 | 15.7 |
| 4.7 | 4.94 | 4.14 | 5.09 | -0.02 | 1.35 | 1.65 | 3.50 | -0.01 | 2.227 | 0.487 | 23.18 | 16.5 |
| 4.8 | 5.11 | 3.99 | 3.99 | -0.01 | 1.69 | 1.77 | 3.81 | -0.01 | 2.163 | 0.560 | 27.23 | 16.6 |
| 4.9 | 4.93 | 3.71 | 3.17 | 0.00 | 1.99 | 1.58 | 3.12 | -0.01 | 2.056 | 0.543 | 26.96 | 15.1 |
| 5.0 | 4.74 | 3.78 | 3.29 | -0.01 | 1.85 | 1.34 | 2.33 | 0.00 | 2.036 | 0.453 | 22.94 | 13.7 |
| 5.1 | 5.01 | 3.95 | 3.70 | -0.02 | 1.84 | 1.24 | 2.25 | -0.02 | 2.097 | 0.424 | 21.89 | 14.3 |
| 5.2 | 5.29 | 4.07 | 3.68 | 0.02 | 2.14 | 1.35 | 2.42 | -0.03 | 2.135 | 0.461 | 24.27 | 15.0 |
| 5.3 | 5.17 | 4.03 | 3.50 | 0.02 | 2.85 | 1.32 | 2.34 | 0.00 | 2.120 | 0.512 | 27.49 | 15.2 |
| 5.4 | 4.60 | 4.18 | 3.44 | 0.01 | 3.00 | 1.32 | 2.12 | 0.01 | 2.083 | 0.515 | 28.19 | 14.8 |
| 5.5 | 4.32 | 4.23 | 3.65 | 0.00 | 2.92 | 1.39 | 1.88 | 0.00 | 2.077 | 0.496 | 27.67 | 14.6 |
| 5.6 | 4.22 | 4.30 | 3.87 | 0.00 | 2.97 | 1.50 | 2.05 | 0.00 | 2.097 | 0.518 | 29.40 | 15.1 |
| 5.7 | 3.74 | 4.25 | 3.83 | -0.02 | 2.87 | 1.52 | 2.09 | 0.00 | 2.053 | 0.526 | 30.39 | 14.7 |
| 5.8 | 3.86 | 4.34 | 3.88 | 0.00 | 2.41 | 1.52 | 2.23 | -0.02 | 2.067 | 0.497 | 29.21 | 14.5 |
| 5.9 | 4.08 | 4.46 | 3.67 | 0.01 | 2.53 | 1.58 | 2.19 | 0.00 | 2.080 | 0.505 | 30.17 | 14.7 |
| 6.0 | 4.06 | 4.55 | 3.82 | 0.00 | 2.64 | 1.74 | 2.07 | 0.00 | 2.099 | 0.512 | 31.13 | 15.0 |
| 6.1 | 4.01 | 4.55 | 3.79 | -0.01 | 2.77 | 1.89 | 2.17 | -0.01 | 2.101 | 0.542 | 33.52 | 15.3 |
| 6.2 | 3.83 | 4.59 | 3.83 | 0.02 | 2.79 | 2.01 | 1.92 | -0.02 | 2.090 | 0.536 | 33.67 | 15.1 |
| 6.3 | 3.80 | 4.57 | 4.26 | 0.02 | 2.71 | 2.21 | 2.00 | 0.00 | 2.122 | 0.543 | 34.68 | 15.6 |
| 6.4 | 3.79 | 4.48 | 4.37 | 0.00 | 2.65 | 2.37 | 2.43 | 0.00 | 2.134 | 0.582 | 37.72 | 16.0 |
| 6.5 | 3.98 | 4.42 | 4.12 | 0.00 | 2.65 | 2.47 | 2.67 | -0.02 | 2.132 | 0.609 | 40.13 | 16.3 |
| 6.6 | 4.02 | 4.34 | 3.96 | 0.02 | 3.00 | 2.71 | 2.52 | -0.01 | 2.126 | 0.645 | 43.16 | 16.5 |
| 6.7 | 3.68 | 3.94 | 4.26 | 0.02 | 3.08 | 2.74 | 2.46 | 0.01 | 2.096 | 0.659 | 44.75 | 16.4 |
| 6.8 | 3.70 | 3.96 | 4.46 | 0.02 | 2.90 | 2.48 | 2.89 | 0.01 | 2.113 | 0.653 | 44.99 | 16.5 |
| 6.9 | 3.84 | 3.99 | 4.15 | 0.01 | 3.07 | 2.63 | 3.31 | 0.03 | 2.121 | 0.708 | 49.54 | 17.2 |
| 7.0 | 3.70 | 3.89 | 3.85 | -0.03 | 3.38 | 2.56 | 3.19 | 0.02 | 2.085 | 0.731 | 51.83 | 17.1 |
| 7.1 | 3.36 | 4.00 | 4.11 | -0.02 | 3.36 | 2.55 | 3.22 | -0.02 | 2.087 | 0.728 | 52.42 | 17.1 |
| 7.2 | 3.37 | 4.01 | 3.93 | 0.01 | 3.30 | 2.72 | 3.82 | 0.00 | 2.094 | 0.783 | 57.14 | 17.8 |
| 7.3 | 3.24 | 3.91 | 3.38 | -0.01 | 3.39 | 2.71 | 3.77 | 0.00 | 2.040 | 0.806 | 59.67 | 17.6 |
| 7.4 | 3.09 | 4.10 | 3.43 | 0.01 | 3.44 | 2.70 | 3.61 | -0.01 | 2.043 | 0.796 | 59.72 | 17.6 |
| 7.5 | 2.92 | 4.16 | 3.31 | 0.00 | 3.31 | 3.10 | 4.09 | 0.01 | 2.048 | 0.854 | 64.91 | 18.4 |
| 7.6 | 2.98 | 3.91 | 2.53 | -0.02 | 3.32 | 3.25 | 4.02 | 0.00 | 1.983 | 0.890 | 68.59 | 18.4 |
| 7.7 | 2.87 | 3.82 | 2.37 | 0.01 | 3.47 | 3.40 | 3.49 | -0.03 | 1.951 | 0.886 | 69.12 | 18.0 |
| 7.8 | 2.53 | 3.52 | 2.49 | 0.03 | 3.50 | 3.54 | 3.19 | 0.00 | 1.909 | 0.892 | 70.55 | 17.6 |
| 7.9 | 2.39 | 3.30 | 2.83 | 0.00 | 3.22 | 3.47 | 3.17 | 0.03 | 1.895 | 0.867 | 69.40 | 17.1 |
| 8.0 | 2.40 | 3.16 | 2.89 | -0.02 | 3.11 | 3.39 | 3.62 | 0.00 | 1.899 | 0.888 | 72.03 | 17.4 |
| 8.1 | 2.42 | 3.13 | 2.35 | -0.02 | 3.08 | 3.35 | 3.84 | -0.01 | 1.863 | 0.918 | 75.37 | 17.7 |
| 8.2 | 2.25 | 3.02 | 1.99 | 0.01 | 3.05 | 3.33 | 3.51 | -0.03 | 1.805 | 0.914 | 75.97 | 17.2 |
| 8.3 | 2.24 | 3.05 | 1.93 | 0.02 | 2.77 | 3.30 | 3.20 | 0.01 | 1.778 | 0.869 | 73.07 | 16.2 |
| 8.4 | 2.49 | 2.96 | 2.12 | -0.02 | 2.72 | 3.51 | 3.03 | 0.01 | 1.804 | 0.856 | 72.87 | 16.1 |
| 8.5 | 2.49 | 2.59 | 2.12 | 0.00 | 2.94 | 3.47 | 3.18 | -0.04 | 1.788 | 0.894 | 76.99 | 16.6 |
| 8.6 | 2.33 | 2.47 | 1.93 | 0.03 | 2.90 | 3.17 | 3.11 | -0.02 | 1.737 | 0.881 | 76.78 | 16.0 |
| 8.7 | 2.34 | 2.60 | 1.89 | 0.02 | 2.82 | 3.03 | 3.00 | 0.00 | 1.732 | 0.852 | 75.11 | 15.5 |
| 8.8 | 2.29 | 2.56 | 1.75 | 0.00 | 2.81 | 3.05 | 2.93 | 0.00 | 1.712 | 0.855 | 76.26 | 15.4 |
| 8.9 | 2.34 | 2.61 | 1.69 | 0.02 | 2.68 | 2.88 | 2.55 | -0.01 | 1.690 | 0.800 | 72.15 | 14.3 |
| 9.0 | 2.41 | 2.79 | 2.07 | 0.02 | 2.72 | 2.94 | 2.37 | 0.01 | 1.737 | 0.770 | 70.28 | 14.1 |
| 9.1 | 2.49 | 2.78 | 2.22 | 0.01 | 2.74 | 3.08 | 2.60 | 0.01 | 1.767 | 0.794 | 73.24 | 14.7 |
| 9.2 | 2.42 | 2.68 | 2.15 | 0.01 | 2.88 | 3.14 | 2.60 | 0.00 | 1.757 | 0.819 | 76.33 | 15.0 |
| 9.3 | 2.34 | 2.64 | 2.20 | 0.01 | 2.80 | 3.08 | 2.58 | 0.00 | 1.746 | 0.808 | 76.19 | 14.7 |
| 9.4 | 2.43 | 2.66 | 2.26 | 0.03 | 2.77 | 3.16 | 2.59 | 0.00 | 1.761 | 0.806 | 76.77 | 14.8 |
| 9.5 | 2.48 | 2.55 | 2.32 | 0.03 | 2.89 | 3.08 | 2.65 | 0.02 | 1.765 | 0.815 | 78.45 | 15.0 |
| 9.6 | 2.37 | 2.75 | 2.33 | 0.01 | 2.97 | 3.02 | 2.72 | 0.02 | 1.775 | 0.818 | 79.60 | 15.2 |
| 9.7 | 2.37 | 2.79 | 2.34 | 0.00 | 2.91 | 3.23 | 2.78 | 0.01 | 1.787 | 0.831 | 81.73 | 15.5 |
| 9.8 | 2.43 | 2.78 | 2.37 | 0.01 | 3.03 | 3.29 | 2.79 | 0.00 | 1.799 | 0.844 | 83.82 | 15.8 |
| 9.9 | 2.31 | 2.87 | 2.51 | 0.02 | 3.12 | 3.53 | 3.02 | 0.02 | 1.828 | 0.881 | 88.42 | 16.7 |
| 10.0 | 2.24 | 2.56 | 2.17 | 0.00 | 3.17 | 3.79 | 3.25 | 0.04 | 1.795 | 0.948 | 96.07 | 17.5 |
| 10.1 | 2.06 | 2.52 | 2.09 | -0.02 | 3.13 | 3.73 | 2.99 | 0.01 | 1.760 | 0.933 | 95.53 | 17.0 |
| 10.2 | 2.12 | 2.29 | 2.26 | 0.00 | 2.98 | 4.07 | 3.10 | -0.01 | 1.771 | 0.955 | 98.74 | 17.5 |
| 10.3 | 2.24 | 1.83 | 2.28 | 0.02 | 3.10 | 3.87 | 3.40 | 0.01 | 1.756 | 0.984 | 102.69 | 18.0 |
| 10.4 | 2.14 | 1.86 | 1.83 | 0.01 | 3.23 | 3.58 | 3.72 | 0.03 | 1.726 | 1.017 | 107.17 | 18.5 |
| 10.5 | 2.12 | 1.98 | 1.46 | 0.00 | 3.25 | 3.55 | 3.41 | 0.03 | 1.692 | 1.005 | 106.98 | 18.1 |
| 10.6 | 1.99 | 2.09 | 1.50 | -0.01 | 3.40 | 3.67 | 3.28 | 0.02 | 1.699 | 1.015 | 109.01 | 18.3 |
| 10.7 | 1.88 | 2.01 | 1.36 | 0.00 | 3.35 | 4.03 | 3.32 | 0.00 | 1.692 | 1.054 | 114.36 | 19.1 |
| 10.8 | 1.78 | 1.56 | 1.11 | 0.02 | 3.40 | 4.15 | 3.19 | 0.02 | 1.637 | 1.093 | 119.67 | 19.7 |
| 10.9 | 1.65 | 1.23 | 1.04 | -0.01 | 3.34 | 4.01 | 2.90 | 0.05 | 1.576 | 1.083 | 119.68 | 19.3 |
| 11.0 | 1.69 | 1.04 | 1.16 | -0.02 | 3.28 | 3.71 | 2.71 | 0.02 | 1.545 | 1.045 | 116.56 | 18.4 |
| 11.1 | 1.68 | 1.12 | 1.24 | -0.02 | 3.37 | 3.56 | 2.65 | 0.03 | 1.551 | 1.029 | 115.82 | 18.0 |
| 11.2 | 1.59 | 1.12 | 1.36 | -0.04 | 3.49 | 3.45 | 2.54 | 0.00 | 1.549 | 1.021 | 115.90 | 17.8 |
| 11.3 | 1.37 | 1.25 | 1.53 | -0.01 | 3.56 | 3.52 | 2.67 | -0.03 | 1.568 | 1.036 | 118.62 | 18.1 |
| 11.4 | 1.13 | 1.12 | 1.46 | 0.02 | 3.43 | 3.70 | 2.81 | -0.01 | 1.545 | 1.073 | 123.92 | 18.9 |
| 11.5 | 1.15 | 0.88 | 1.38 | 0.02 | 3.24 | 3.75 | 2.76 | 0.03 | 1.514 | 1.074 | 125.14 | 18.9 |
| 11.6 | 1.19 | 0.63 | 1.46 | -0.02 | 3.27 | 3.67 | 2.73 | 0.03 | 1.500 | 1.075 | 126.38 | 19.1 |
| 11.7 | 1.14 | 0.47 | 1.55 | -0.03 | 3.32 | 3.55 | 2.92 | 0.00 | 1.497 | 1.090 | 129.20 | 19.6 |
| 11.8 | 1.07 | 0.28 | 1.33 | -0.02 | 3.38 | 3.40 | 3.15 | 0.01 | 1.470 | 1.126 | 134.65 | 20.5 |
| 11.9 | 0.89 | 0.15 | 1.03 | -0.03 | 3.50 | 3.18 | 3.09 | 0.00 | 1.417 | 1.149 | 138.54 | 21.1 |
| 12.0 | 0.57 | 0.07 | 0.92 | -0.03 | 3.44 | 2.91 | 2.94 | -0.01 | 1.354 | 1.145 | 139.32 | 21.2 |
| 12.5 | 0.49 | 0.41 | 0.95 | 0.02 | 2.56 | 2.47 | 2.64 | -0.01 | 1.273 | 1.004 | 127.14 | 17.7 |
| 13.0 | 0.56 | 0.63 | 0.62 | 0.00 | 2.26 | 2.13 | 2.36 | 0.01 | 1.211 | 0.929 | 122.43 | 15.8 |
| 13.5 | 0.62 | 0.84 | 0.83 | -0.03 | 1.91 | 1.89 | 2.10 | -0.02 | 1.197 | 0.820 | 112.25 | 13.0 |
| 14.0 | 0.96 | 0.83 | 0.92 | -0.02 | 1.96 | 2.00 | 2.28 | -0.03 | 1.260 | 0.826 | 117.27 | 13.0 |
| 14.5 | 0.87 | 0.89 | 0.78 | 0.02 | 2.17 | 2.06 | 1.90 | -0.02 | 1.237 | 0.826 | 121.43 | 13.0 |
| 15.0 | 0.69 | 0.78 | 0.88 | 0.01 | 2.18 | 2.10 | 2.04 | 0.01 | 1.231 | 0.856 | 130.11 | 13.8 |
| 15.5 | 0.83 | 1.15 | 0.97 | 0.03 | 2.04 | 2.31 | 2.25 | 0.00 | 1.304 | 0.845 | 132.73 | 13.4 |
| 16.0 | 0.43 | 0.64 | 0.60 | -0.01 | 2.29 | 2.60 | 2.52 | 0.00 | 1.243 | 0.993 | 161.07 | 17.4 |
| 16.5 | 0.54 | 0.05 | 0.29 | 0.01 | 2.17 | 2.53 | 2.13 | -0.01 | 1.138 | 1.000 | 167.21 | 18.3 |
| 17.0 | 0.38 | -0.02 | 0.38 | 0.02 | 1.99 | 1.98 | 1.84 | 0.01 | 1.048 | 0.923 | 159.03 | 17.0 |
| 17.5 | 0.32 | -0.09 | 0.35 | -0.01 | 1.95 | 1.71 | 1.80 | 0.01 | 1.006 | 0.905 | 160.45 | 17.2 |
| 18.0 | 0.23 | -0.04 | 0.72 | -0.01 | 2.30 | 1.52 | 2.35 | 0.00 | 1.092 | 0.942 | 171.90 | 17.8 |
| 18.5 | -0.32 | 0.18 | -0.09 | 0.00 | 1.72 | 1.32 | 1.64 | 0.00 | 0.861 | 0.905 | 169.70 | 19.5 |
| 19.0 | -0.16 | -0.04 | -0.19 | 0.01 | 1.13 | 1.61 | 1.58 | 0.01 | 0.813 | 0.888 | 170.96 | 20.4 |
| 19.5 | 0.27 | 0.11 | 0.20 | 0.00 | 1.24 | 1.18 | 1.30 | 0.00 | 0.850 | 0.729 | 143.99 | 14.0 |
| 20.0 | 0.49 | 0.44 | 0.99 | 0.00 | 1.47 | 1.31 | 1.81 | -0.01 | 1.073 | 0.713 | 144.62 | 11.1 |
| 20.5 | -0.47 | 0.73 | -0.28 | -0.01 | 2.17 | 1.72 | 2.31 | -0.02 | 1.015 | 1.018 | 211.53 | 20.8 |
| 21.0 | -0.59 | -0.56 | -0.99 | 0.01 | 1.35 | 2.37 | 1.71 | -0.01 | 0.784 | 1.153 | 245.33 | 31.3 |
| 21.5 | -0.44 | -0.74 | -0.96 | 0.00 | 1.00 | 1.01 | 1.00 | 0.00 | 0.509 | 0.987 | 214.99 | 37.2 |
| 22.0 | -0.39 | -0.44 | -0.60 | -0.01 | 0.78 | 0.79 | 0.80 | 0.01 | 0.473 | 0.839 | 186.99 | 34.1 |

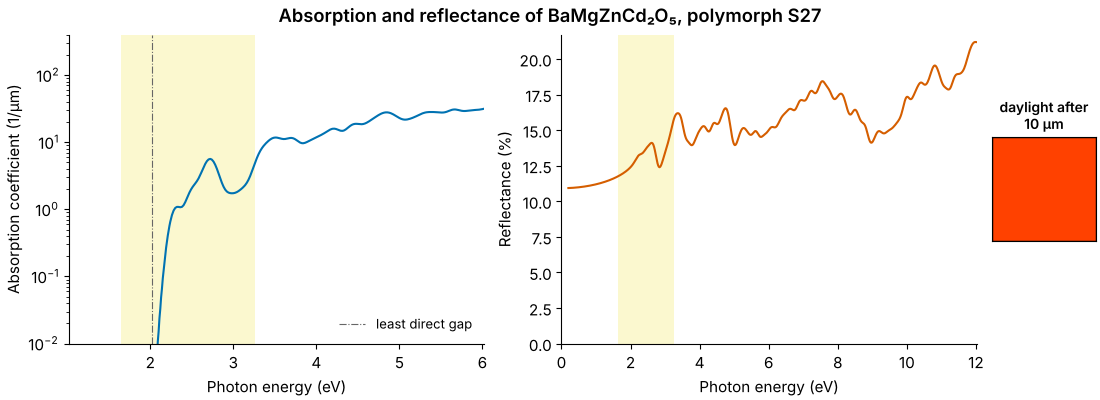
The absorption coefficient of the mean permittivity (left), and the reflectance face on as a mean over polarisations, smoothed by 0.05 eV (middle), moved up by 0.78 eV to HSE06's gap. Yellow marks the visible range. The square is the colour of daylight after 10 µm of the crystal, with no loss to reflection.

Daylight that has passed 10 µm of the crystal has the CIELAB coordinates L* 61, a* 74, b* 104, which is orange. With no shift it has L* 0, a* 0, b* 0, which is black. Daylight and the eye are the CIE's standards, D65 and the observer of 1931.

These are the most prominent peaks of the mean ε₂ between bands below 12 eV, after smoothing by 0.1 eV. The shares are those of the transitions within 0.25 eV of each, by the shells on which they start and end.

| Energy (eV) | ε₂ | Largest shares |
| --- | --- | --- |
| 2.70 | 0.66 | O p → Cd s 33%, O p → O p 29% and O p → O s 14% |
| 4.80 | 2.25 | O p → O p 29%, O p → Cd s 20% and O p → O s 9% |
| 7.60 | 3.48 | O p → O p 20%, O p → Ba d 16% and O p → Cd s 14% |
| 10.74 | 3.53 | O p → Ba d 19% and O p → O p 17% |

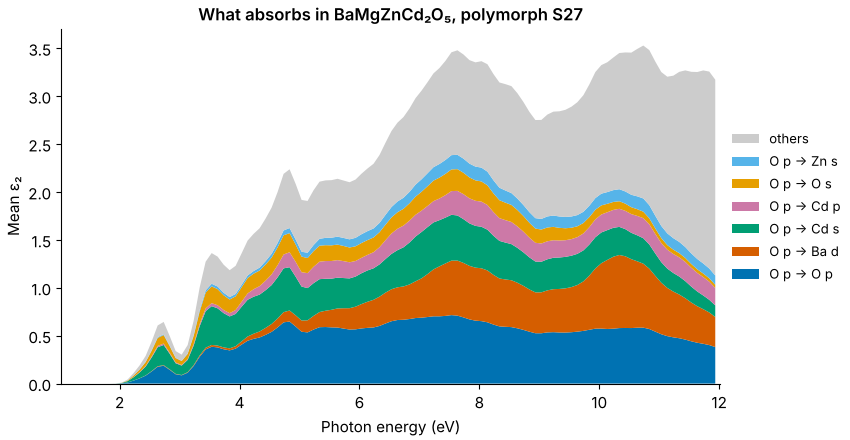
The mean ε₂, moved up by 0.78 eV to HSE06's gap, smoothed by 0.1 eV and split by the shells on which its transitions start and end. The shares are those at the coarser mesh's points, by the states' weights in the atoms' spheres.

#### Energy loss and films

A fast electron loses energy in proportion to −Im(1/ε), which peaks at a plasmon, where ε₁ passes through zero. A peak at which ε₁ stays far from zero comes from transitions between bands, and the main plasmon can lie above the range shown. Local fields, which are left out, move such peaks, and transitions above 30 eV count here only by their static part. The curve is highest near the end of its range, and isn't reliable there, since local fields can damp such a rise strongly and the calculated bands are running out.

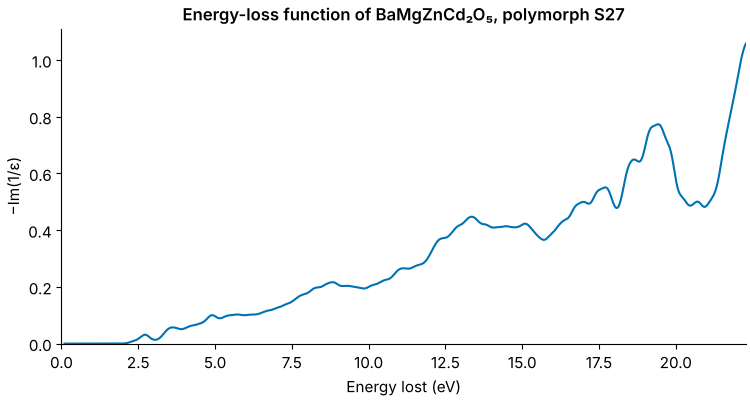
The loss function of the mean permittivity, as fast electrons would see it at small angles, moved up by 0.78 eV to HSE06's gap, smoothed by 0.1 eV.

| Peak (eV) | −Im(1/ε) | ε₁ there | ε₂ there |
| --- | --- | --- | --- |
| 19.42 | 0.77 | 0.13 | 1.27 |

A free-standing film of thickness d passes the share |(1 − r²) e^(iδ) / (1 − r² e^(2iδ))|² of the light, with r = (√ε − 1)/(√ε + 1) and δ = 2π √ε d/λ. The table gives it in %, for the mean permittivity.

| Wavelength (nm) | 50 nm | 200 nm | 1000 nm |
| --- | --- | --- | --- |
| 193 | 11.3 | 0.0 | 0.0 |
| 248 | 26.7 | 0.8 | 0.0 |
| 355 | 37.8 | 6.9 | 0.0 |
| 405 | 53.7 | 55.6 | 11.7 |
| 486 | 52.0 | 47.7 | 6.1 |
| 589 | 64.7 | 60.9 | 84.7 |
| 656 | 69.4 | 74.7 | 69.8 |
| 1064 | 84.7 | 78.4 | 81.5 |
| 1550 | 92.0 | 64.1 | 65.5 |
| 2500 | 96.7 | 71.8 | 66.3 |

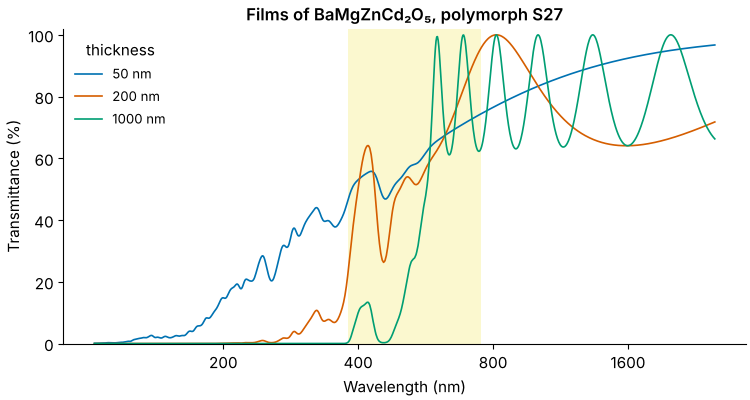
The transmittance of free-standing films of fine grains, with their interference fringes, moved up by 0.78 eV to HSE06's gap. Yellow marks the visible range.

#### Refractive index

Under the gap the principal indices are the roots of the tensor's eigenvalues, and the birefringence is the greatest less the least. The lattice's part, which lowers the index in the infrared, is left out.

| Wavelength (nm) | Least | Middle | Greatest | Mean | Birefringence |
| --- | --- | --- | --- | --- | --- |
| 656 | 2.051 | 2.079 | 2.081 | 2.070 | 0.030 |
| 1064 | 1.989 | 2.023 | 2.026 | 2.013 | 0.037 |
| 1550 | 1.975 | 2.008 | 2.013 | 1.999 | 0.037 |
| 2500 | 1.968 | 2.001 | 2.005 | 1.991 | 0.037 |
| 5000 | 1.965 | 1.997 | 2.002 | 1.988 | 0.038 |

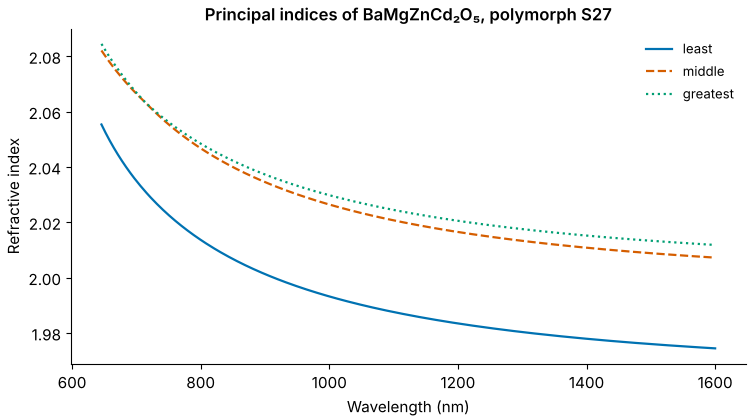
The three principal refractive indices where the crystal doesn't absorb by direct transitions, moved up by 0.78 eV to HSE06's gap. The lattice's part is left out.

Up to 1.52 eV the mean permittivity fits Sellmeier's form n² = 2.9561 + 0.9924 λ²/(λ² − 0.10631), with λ in µm, and misses by 8.2e-05 as a root mean square. From it come the group index, n − λ dn/dλ, and the dispersion of the group velocity, λ³/(2πc²) d²n/dλ². The lattice's part, which turns the dispersion negative in the infrared, is left out.

| Wavelength (nm) | Index | Group index | Dispersion (fs²/mm) |
| --- | --- | --- | --- |
| 1064 | 2.013 | 2.069 | 360 |
| 1550 | 1.999 | 2.023 | 210 |
| 2500 | 1.991 | 2.000 | 119 |

#### Excitons

The gap is indirect, so this is the exciton between the two band edges, and not the one that light makes directly. The band structure's run gave the edges' curvatures along x, y and z, as inverse masses in units of the free electron's: 0.000, 0.100, 1.612 for holes and 1.176, 3.465, 3.087 for electrons. Their means are 0.571 and 2.576, so the reduced mass is μ = 1/(0.571 + 2.576) = 0.318. With the electronic permittivity ε = 3.95, the hydrogen model binds an exciton by 13.606 eV × μ/ε² = 277 meV, at a radius of 0.529 Å × ε/μ = 6.6 Å. That radius is under 8 Å, the least at which the model is trusted here, so the number only says that the exciton is tightly bound.

#### As a solar absorber

A film of thickness d with a mirror behind it absorbs the share 1 − exp(−2αd) of each energy in the standard spectrum AM1.5G (ASTM G173, 1000 W/m²), which gives its short-circuit current J. Its dark current is taken as the emission of a perfect absorber with its gap of 1.5670 eV, without spin–orbit coupling, at 300 K: J₀ = 2πq (kT)³ (x² + 2x + 2) exp(−x)/(h³c²) = 4.92e-21 mA/cm², with q the electron's charge and x the gap over kT. So a weak edge lowers the current, and isn't allowed to raise the open-circuit voltage, V = kT ln(J/J₀ + 1)/q. The efficiency is the greatest power on the diode's curve, J × V × the fill factor, over the sunlight's. All the sunlight above the gap would give 26.7 mA/cm² and 31.1%, which is Shockley and Queisser's limit. Defects, reflection and transport are left out.

| Thickness (nm) | J (mA/cm²) | Share of the light above the gap (%) | V (V) | Fill factor | Efficiency (%) |
| --- | --- | --- | --- | --- | --- |
| 50 | 2.49 | 9 | 1.232 | 0.900 | 2.8 |
| 100 | 4.13 | 15 | 1.245 | 0.901 | 4.6 |
| 200 | 6.17 | 23 | 1.256 | 0.901 | 7.0 |
| 500 | 8.84 | 33 | 1.265 | 0.902 | 10.1 |
| 1000 | 10.28 | 39 | 1.269 | 0.902 | 11.8 |
| 2000 | 11.10 | 42 | 1.271 | 0.902 | 12.7 |
| 5000 | 11.74 | 44 | 1.273 | 0.902 | 13.5 |

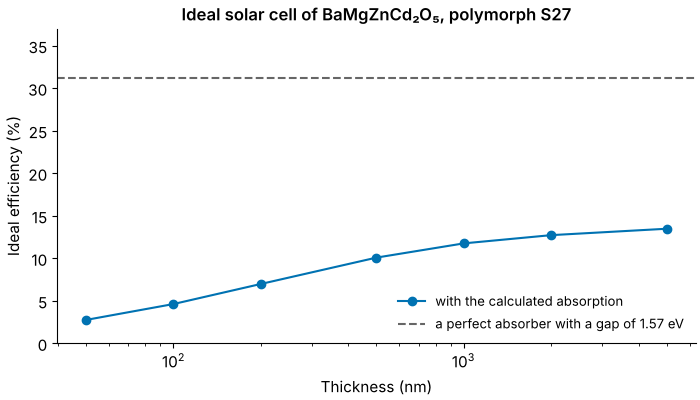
An ideal solar cell's efficiency against the film's thickness, with two passes of the light and a perfect absorber's dark current.

#### Error bars

Each value was found again from the coarser mesh's spectrum, and with the gap raised by its own error bar. Its error bar is the root of the sum of the two changes' squares. That covers the sampling of the Brillouin zone alone, and not along a₃, where both meshes have the same count. The last column has each value with r²SCAN+rVV10's own gap, and so shows how much it hangs on the functional. Neither covers excitons, local fields or the lattice's motion.

|  | Finer mesh | Coarser mesh | Gap raised by its error bar | ± | With no shift |
| --- | --- | --- | --- | --- | --- |
| Mean electronic permittivity after the shift | 3.948 | 3.943 | 3.877 | 0.071 | 4.308 |
| Least principal permittivity | 3.856 | 3.844 | 3.788 | 0.069 | 4.202 |
| Greatest principal permittivity | 4.005 | 4.001 | 3.932 | 0.073 | 4.369 |
| Mean index at 1064 nm | 2.0127 | 2.0107 | 1.9917 | 0.0211 | – |
| Birefringence at 1064 nm without local fields | 0.0368 | 0.0396 | 0.0365 | 0.0028 | – |
| Energy at which absorption first reaches 1 per µm (eV) | 2.289 | 2.423 | 2.462 | 0.218 | 1.661 |
| Absorption 0.5 eV above the least direct gap (1/µm) | 2.25 | 1.80 | 2.42 | 0.48 | 1.52 |
| Absorption 1 eV above the least direct gap (1/µm) | 1.76 | 4.15 | 1.88 | 2.40 | 1.28 |
| Ideal solar efficiency of a 500 nm film (%) | 10.08 | 8.12 | 8.46 | 2.55 | 11.07 |
| Ideal solar efficiency of a 2 µm film (%) | 12.72 | 9.58 | 10.69 | 3.75 | 14.38 |
| Solar limit of a perfect absorber with the same gap (%) | 31.14 | 31.14 | 28.06 | 3.08 | 25.64 |
| Reflectance at 589 nm (%) | 12.72 | 12.51 | 12.06 | 0.70 | 13.09 |

The error bar of HSE06's gaps is the 0.1870 eV between its two meshes, and covers the mesh alone.

#### Limits

The least gap is 0.45 eV under the least direct one, and absorption between the two, which needs a phonon, is left out.

The shift rests on HSE06. Another hybrid can give another gap, which the error bars don't cover.

The exciton's radius is too small for the hydrogen model, so its binding is only a rough size.

Local fields differ between the axes, so they can change the birefringence by far more than its error bar here. A self-consistent response to a field includes them, and this spectrum doesn't.

Gaussians at a few k-points give the absorption just above the edge as separate bumps, and what they spill under the least direct gap is cut from ε₂ but kept in ε₁. So the onset and any thin film's efficiency are rough.



Further known sources of error: the limited number of empty bands.

## Carrier masses of BaMgZnCd2O5 (S27)

The bands are VASP's, in r²SCAN, with a Hubbard U where the polymorph has one.

The values are those of state S27, which stands for the polymorph.

### The bands

The cell, in Å, is the one relaxed in r²SCAN+rVV10, with 40 atoms. Tensors below are in its Cartesian frame, directions in square brackets are the nearest short multiples of its vectors, within 8°, and k-points are fractions of its reciprocal vectors.

```
    0.0000     3.4891     0.0000
   -0.0008     0.0000     4.4974
   34.9006    -1.7445     0.0020
```

The density was found in r²SCAN without spin–orbit coupling, in VASP, with plane waves to 500 eV on a 7×6×2 mesh. rVV10, which serves the forces, is left out.

VASP printed these iterations, with the energy, its change and the residuals:

```
       N       E                     dE             d eps       ncg     rms          rms(c)
DAV:   1    -0.522410989722E+03   -0.52241E+03   -0.82018E+00 24384   0.147E+01    0.366E+00
DAV:   2    -0.522366996521E+03    0.43993E-01   -0.50065E-01 27800   0.743E+00    0.183E+00
DAV:   3    -0.522358129390E+03    0.88671E-02   -0.11705E-01 29152   0.257E+00    0.737E-01
DAV:   4    -0.522357207644E+03    0.92175E-03   -0.22480E-02 29048   0.117E+00    0.253E-01
DAV:   5    -0.522357225063E+03   -0.17419E-04   -0.63004E-03 28928   0.430E-01    0.108E-01
DAV:   6    -0.522357174409E+03    0.50654E-04   -0.61990E-04 23048   0.251E-01    0.508E-02
DAV:   7    -0.522357170183E+03    0.42255E-05   -0.80250E-05 12880   0.130E-01    0.240E-02
DAV:   8    -0.522357162060E+03    0.81237E-05   -0.76567E-05 12248   0.971E-02    0.939E-03
DAV:   9    -0.522357160497E+03    0.15630E-05   -0.42497E-05 12072   0.858E-02
   1 F= -.52235716E+03 E0= -.52235716E+03  d E =-.885166E-18
```

Transport needs the bands' slopes within a few kT of each edge, which a uniform mesh smooths over where a valley is narrow. So the levels were found on a 12×10×2 mesh, and its spacing was then halved, up to three times, wherever a band bends sharply near an edge. That gave 180 distinct k-points, 124 of them on the uniform mesh. 20 valence and 3 conduction bands come within 1.2 eV of the edges, and BoltzTraP2 fitted each by a Fourier series that reaches 129 Å in real space. The density, the levels and the fit took 4326 s on 16 CPUs (AMD EPYC).

These are the levels in eV that VASP returned at the 138 k-points that come nearest to either edge, with the nearest first. V1 is the highest valence level and C1 the lowest conduction level.

| k | V3 | V2 | V1 | C1 | C2 | C3 |
| --- | --- | --- | --- | --- | --- | --- |
| (0.5, 0.5, 0) | 4.3520 | 4.6054 | 4.6166 | 7.7618 | 7.9676 | 8.0523 |
| (0.5, 0.5, 0.5) | 4.3520 | 4.6054 | 4.6166 | 7.7618 | 7.9676 | 8.0523 |
| (0.5, 0.5, 0.25) | 4.3520 | 4.6054 | 4.6166 | 7.7618 | 7.9677 | 8.0523 |
| (0, 0, 0) | 3.9666 | 3.9850 | 4.1709 | 5.4363 | 5.6831 | 6.5162 |
| (0.458, 0.5, 0) | 4.3442 | 4.5987 | 4.6123 | 7.7870 | 7.9891 | 8.0721 |
| (0.458, 0.5, 0.5) | 4.3442 | 4.5987 | 4.6123 | 7.7870 | 7.9891 | 8.0721 |
| (0.458, 0.5, −0.25) | 4.3442 | 4.5986 | 4.6123 | 7.7870 | 7.9891 | 8.0721 |
| (0.458, 0.5, 0.25) | 4.3441 | 4.5987 | 4.6122 | 7.7870 | 7.9890 | 8.0721 |
| (0, 0, 0.25) | 3.9666 | 3.9849 | 4.1708 | 5.4450 | 5.6699 | 6.5512 |
| (0.417, 0.5, −0.25) | 4.3228 | 4.5793 | 4.5994 | 7.8609 | 8.0513 | 8.1297 |
| (0.417, 0.5, 0) | 4.3228 | 4.5793 | 4.5993 | 7.8609 | 8.0512 | 8.1297 |
| (0.417, 0.5, 0.5) | 4.3228 | 4.5793 | 4.5993 | 7.8609 | 8.0512 | 8.1297 |
| (0.417, 0.5, 0.25) | 4.3229 | 4.5794 | 4.5993 | 7.8609 | 8.0512 | 8.1298 |
| (0, 0, 0.5) | 3.9665 | 3.9849 | 4.1708 | 5.4548 | 5.6559 | 6.6107 |
| (0.375, 0.5, 0.25) | 4.2934 | 4.5485 | 4.5782 | 7.9784 | 8.1476 | 8.2192 |
| (0.375, 0.5, 0) | 4.2934 | 4.5486 | 4.5781 | 7.9784 | 8.1476 | 8.2192 |
| (0.375, 0.5, 0.5) | 4.2934 | 4.5485 | 4.5781 | 7.9784 | 8.1476 | 8.2192 |
| (0.375, 0.5, −0.25) | 4.2934 | 4.5487 | 4.5781 | 7.9784 | 8.1476 | 8.2192 |
| (0.5, 0.45, 0.25) | 4.3174 | 4.5666 | 4.5763 | 7.7902 | 7.9944 | 8.0741 |
| (0.5, 0.45, −0.25) | 4.3174 | 4.5666 | 4.5763 | 7.7902 | 7.9944 | 8.0741 |
| (0.5, 0.45, 0) | 4.3173 | 4.5665 | 4.5762 | 7.7902 | 7.9944 | 8.0741 |
| (0.5, 0.45, 0.5) | 4.3173 | 4.5665 | 4.5762 | 7.7902 | 7.9944 | 8.0741 |
| (0.458, 0.45, −0.25) | 4.3119 | 4.5614 | 4.5729 | 7.8145 | 8.0110 | 8.0966 |
| (0.458, −0.45, −0.25) | 4.3119 | 4.5614 | 4.5729 | 7.8145 | 8.0110 | 8.0966 |
| (0.458, 0.45, 0) | 4.3119 | 4.5615 | 4.5728 | 7.8145 | 8.0109 | 8.0968 |
| (0.458, 0.45, 0.5) | 4.3120 | 4.5616 | 4.5728 | 7.8145 | 8.0108 | 8.0970 |
| (0.458, −0.45, 0) | 4.3120 | 4.5615 | 4.5728 | 7.8145 | 8.0109 | 8.0969 |
| (0.458, −0.45, 0.5) | 4.3120 | 4.5615 | 4.5728 | 7.8145 | 8.0109 | 8.0969 |
| (0.458, 0.45, 0.25) | 4.3120 | 4.5616 | 4.5727 | 7.8144 | 8.0107 | 8.0972 |
| (0.458, −0.45, 0.25) | 4.3120 | 4.5616 | 4.5727 | 7.8144 | 8.0107 | 8.0972 |
| (0.417, 0.45, 0) | 4.2977 | 4.5466 | 4.5623 | 7.8856 | 8.0598 | 8.1613 |
| (0.417, 0.45, 0.5) | 4.2978 | 4.5466 | 4.5623 | 7.8856 | 8.0597 | 8.1616 |
| (0.417, 0.45, −0.25) | 4.2977 | 4.5465 | 4.5623 | 7.8856 | 8.0599 | 8.1610 |
| (0.417, −0.45, 0) | 4.2978 | 4.5466 | 4.5623 | 7.8856 | 8.0598 | 8.1614 |
| (0.417, −0.45, 0.5) | 4.2977 | 4.5466 | 4.5623 | 7.8856 | 8.0597 | 8.1615 |
| (0.417, −0.45, −0.25) | 4.2977 | 4.5465 | 4.5623 | 7.8856 | 8.0599 | 8.1610 |
| (0.417, 0.45, 0.25) | 4.2977 | 4.5466 | 4.5622 | 7.8856 | 8.0596 | 8.1618 |
| (0.417, −0.45, 0.25) | 4.2978 | 4.5467 | 4.5622 | 7.8856 | 8.0596 | 8.1618 |
| (0, 0.05, 0) | 3.9578 | 3.9582 | 4.1644 | 5.4927 | 5.7302 | 6.5550 |
| (0, 0.05, 0.25) | 3.9578 | 3.9584 | 4.1644 | 5.5001 | 5.7188 | 6.5881 |
| (0, 0.05, −0.25) | 3.9578 | 3.9583 | 4.1644 | 5.5002 | 5.7187 | 6.5884 |
| (0.333, 0.5, 0.5) | 4.2621 | 4.5080 | 4.5491 | 8.1307 | 8.2673 | 8.3306 |
| (0.333, 0.5, 0) | 4.2620 | 4.5081 | 4.5490 | 8.1307 | 8.2673 | 8.3306 |
| (0.375, 0.45, 0.25) | 4.2777 | 4.5218 | 4.5444 | 7.9983 | 8.1371 | 8.2586 |
| (0.375, 0.45, 0.5) | 4.2778 | 4.5219 | 4.5444 | 7.9983 | 8.1372 | 8.2585 |
| (0.375, −0.45, 0.25) | 4.2777 | 4.5219 | 4.5444 | 7.9983 | 8.1371 | 8.2587 |
| (0.375, −0.45, 0.5) | 4.2778 | 4.5219 | 4.5444 | 7.9983 | 8.1372 | 8.2585 |
| (0, 0.05, 0.5) | 3.9578 | 3.9585 | 4.1644 | 5.5083 | 5.7067 | 6.6445 |
| (0.042, 0, 0) | 3.9312 | 3.9696 | 4.1324 | 5.5083 | 5.7383 | 6.5663 |
| (0.375, 0.45, 0) | 4.2778 | 4.5219 | 4.5443 | 7.9982 | 8.1373 | 8.2583 |
| (0.375, 0.45, −0.25) | 4.2779 | 4.5219 | 4.5443 | 7.9982 | 8.1374 | 8.2582 |
| (0.375, −0.45, 0) | 4.2778 | 4.5219 | 4.5443 | 7.9982 | 8.1373 | 8.2584 |
| (0.375, −0.45, −0.25) | 4.2779 | 4.5219 | 4.5443 | 7.9982 | 8.1374 | 8.2582 |
| (0.042, 0, −0.25) | 3.9309 | 3.9696 | 4.1325 | 5.5145 | 5.7287 | 6.5938 |
| (0.042, 0, 0.25) | 3.9309 | 3.9696 | 4.1325 | 5.5165 | 5.7257 | 6.6040 |
| (0.042, 0, 0.5) | 3.9307 | 3.9696 | 4.1325 | 5.5235 | 5.7154 | 6.6526 |
| (0.042, 0.05, 0) | 3.9276 | 3.9685 | 4.1323 | 5.5611 | 5.7838 | 6.6036 |
| (0.042, −0.05, 0) | 3.9276 | 3.9684 | 4.1323 | 5.5611 | 5.7837 | 6.6036 |
| (0.042, −0.05, −0.25) | 3.9277 | 3.9684 | 4.1323 | 5.5664 | 5.7754 | 6.6297 |
| (0.042, 0.05, −0.25) | 3.9278 | 3.9684 | 4.1323 | 5.5665 | 5.7753 | 6.6300 |
| (0.042, 0.05, 0.25) | 3.9278 | 3.9684 | 4.1323 | 5.5681 | 5.7728 | 6.6394 |
| (0.042, −0.05, 0.25) | 3.9277 | 3.9683 | 4.1323 | 5.5682 | 5.7727 | 6.6396 |
| (0.042, −0.05, 0.5) | 3.9278 | 3.9683 | 4.1323 | 5.5740 | 5.7638 | 6.6854 |
| (0.042, 0.05, 0.5) | 3.9279 | 3.9684 | 4.1323 | 5.5741 | 5.7638 | 6.6854 |
| (0.25, 0.5, 0) | 4.2053 | 4.4061 | 4.4671 | 8.4874 | 8.5126 | 8.5586 |
| (0.25, 0.5, 0.5) | 4.2053 | 4.4059 | 4.4671 | 8.4874 | 8.5126 | 8.5585 |
| (0.5, 0.4, 0) | 4.2166 | 4.4538 | 4.4576 | 7.8745 | 8.0735 | 8.1438 |
| (0.5, 0.4, 0.5) | 4.2166 | 4.4538 | 4.4576 | 7.8745 | 8.0735 | 8.1438 |
| (0.417, 0.4, 0) | 4.2175 | 4.4490 | 4.4554 | 7.9585 | 8.0969 | 8.2411 |
| (0.417, −0.4, 0) | 4.2176 | 4.4491 | 4.4554 | 7.9585 | 8.0969 | 8.2412 |
| (0.417, 0.4, 0.5) | 4.2175 | 4.4491 | 4.4553 | 7.9585 | 8.0968 | 8.2417 |
| (0.417, −0.4, 0.5) | 4.2174 | 4.4491 | 4.4553 | 7.9585 | 8.0968 | 8.2416 |
| (0.333, −0.4, 0.5) | 4.2023 | 4.4227 | 4.4303 | 8.1761 | 8.1881 | 8.4445 |
| (0.333, 0.4, 0) | 4.2025 | 4.4227 | 4.4302 | 8.1739 | 8.1906 | 8.4436 |
| (0.333, 0.4, 0.5) | 4.2022 | 4.4228 | 4.4302 | 8.1760 | 8.1882 | 8.4445 |
| (0.333, −0.4, 0) | 4.2024 | 4.4228 | 4.4302 | 8.1738 | 8.1907 | 8.4436 |
| (0, 0.1, 0) | 3.9237 | 3.9330 | 4.1456 | 5.6550 | 5.8687 | 6.6676 |
| (0, 0.1, 0.5) | 3.9236 | 3.9329 | 4.1456 | 5.6648 | 5.8529 | 6.7442 |
| (0.25, −0.4, 0.5) | 4.1648 | 4.3623 | 4.3722 | 8.2409 | 8.4234 | 8.5257 |
| (0.25, 0.4, 0) | 4.1648 | 4.3623 | 4.3721 | 8.2409 | 8.4237 | 8.5252 |
| (0.25, 0.4, 0.5) | 4.1648 | 4.3623 | 4.3721 | 8.2409 | 8.4234 | 8.5257 |
| (0.25, −0.4, 0) | 4.1648 | 4.3624 | 4.3721 | 8.2409 | 8.4237 | 8.5252 |
| (0.083, 0, 0) | 3.8647 | 3.9247 | 4.0369 | 5.6996 | 5.8920 | 6.7041 |
| (0.167, 0.5, 0) | 4.1870 | 4.3092 | 4.3503 | 8.6524 | 8.6757 | 8.7988 |
| (0.167, 0.5, 0.5) | 4.1869 | 4.3092 | 4.3503 | 8.6524 | 8.6757 | 8.7988 |
| (0.083, 0, 0.5) | 3.8649 | 3.9246 | 4.0369 | 5.7086 | 5.8779 | 6.7687 |
| (0.167, 0.4, 0) | 4.1379 | 4.2786 | 4.2871 | 8.1654 | 8.2738 | 8.5391 |
| (0.167, −0.4, 0) | 4.1379 | 4.2786 | 4.2871 | 8.1654 | 8.2738 | 8.5391 |
| (0.167, 0.4, 0.5) | 4.1379 | 4.2787 | 4.2869 | 8.1654 | 8.2738 | 8.5392 |
| (0.167, −0.4, 0.5) | 4.1380 | 4.2788 | 4.2869 | 8.1654 | 8.2738 | 8.5392 |
| (0, 0.4, 0) | 4.0441 | 4.1786 | 4.2381 | 7.9340 | 7.9691 | 8.2756 |
| (0, 0.4, 0.5) | 4.0442 | 4.1789 | 4.2380 | 7.9343 | 7.9688 | 8.2758 |
| (0.083, 0.5, 0) | 4.1638 | 4.2169 | 4.2375 | 8.6421 | 8.6451 | 8.7609 |
| (0.083, 0.5, 0.5) | 4.1637 | 4.2168 | 4.2375 | 8.6420 | 8.6451 | 8.7609 |
| (0.083, 0.4, 0) | 4.0976 | 4.2028 | 4.2339 | 8.0301 | 8.0349 | 8.3968 |
| (0.083, −0.4, 0) | 4.0976 | 4.2027 | 4.2339 | 8.0301 | 8.0349 | 8.3968 |
| (0.083, 0.4, 0.5) | 4.0976 | 4.2029 | 4.2338 | 8.0307 | 8.0342 | 8.3970 |
| (0.083, −0.4, 0.5) | 4.0976 | 4.2029 | 4.2338 | 8.0307 | 8.0342 | 8.3970 |
| (0, 0.5, 0.5) | 4.1448 | 4.1573 | 4.2096 | 8.5943 | 8.6086 | 8.6310 |
| (0, 0.5, 0) | 4.1448 | 4.1572 | 4.2095 | 8.5943 | 8.6085 | 8.6311 |
| (0.25, −0.3, 0) | 3.9820 | 4.0678 | 4.1987 | 7.7785 | 7.9674 | 8.2100 |
| (0.25, −0.3, 0.5) | 3.9819 | 4.0677 | 4.1987 | 7.7785 | 7.9673 | 8.2101 |
| (0.25, 0.3, 0) | 3.9820 | 4.0678 | 4.1986 | 7.7785 | 7.9673 | 8.2100 |
| (0.25, 0.3, 0.5) | 3.9819 | 4.0677 | 4.1986 | 7.7785 | 7.9673 | 8.2101 |
| (0.333, 0.3, 0) | 3.9619 | 4.0704 | 4.1763 | 8.0729 | 8.2738 | 8.4093 |
| (0.333, −0.3, 0) | 3.9618 | 4.0704 | 4.1763 | 8.0729 | 8.2738 | 8.4093 |
| (0.333, −0.3, 0.5) | 3.9617 | 4.0704 | 4.1763 | 8.0729 | 8.2733 | 8.4099 |
| (0.333, 0.3, 0.5) | 3.9617 | 4.0704 | 4.1762 | 8.0729 | 8.2733 | 8.4099 |
| (0.167, 0.3, 0.5) | 4.0027 | 4.0391 | 4.1760 | 7.4461 | 7.5447 | 8.0176 |
| (0.167, −0.3, 0) | 4.0025 | 4.0392 | 4.1760 | 7.4461 | 7.5447 | 8.0172 |
| (0.167, −0.3, 0.5) | 4.0027 | 4.0391 | 4.1760 | 7.4461 | 7.5447 | 8.0176 |
| (0.167, 0.3, 0) | 4.0025 | 4.0392 | 4.1759 | 7.4461 | 7.5447 | 8.0172 |
| (0.083, 0.1, 0) | 3.8982 | 3.9457 | 4.0745 | 5.8800 | 6.0576 | 6.8380 |
| (0.083, −0.1, 0) | 3.8981 | 3.9457 | 4.0745 | 5.8800 | 6.0575 | 6.8380 |
| (0.083, 0.1, 0.5) | 3.8981 | 3.9457 | 4.0745 | 5.8852 | 6.0488 | 6.8894 |
| (0.083, −0.1, 0.5) | 3.8979 | 3.9456 | 4.0746 | 5.8852 | 6.0488 | 6.8892 |
| (0.083, 0.3, 0) | 4.0178 | 4.0327 | 4.1306 | 7.1819 | 7.2343 | 7.7914 |
| (0.083, −0.3, 0) | 4.0180 | 4.0326 | 4.1306 | 7.1819 | 7.2343 | 7.7915 |
| (0.083, −0.3, 0.5) | 4.0167 | 4.0332 | 4.1306 | 7.1825 | 7.2335 | 7.8043 |
| (0.083, 0.3, 0.5) | 4.0168 | 4.0331 | 4.1305 | 7.1825 | 7.2335 | 7.8044 |
| (0.417, 0.3, 0) | 3.9140 | 4.0444 | 4.1137 | 8.2294 | 8.2690 | 8.5067 |
| (0.417, 0.3, 0.5) | 3.9140 | 4.0443 | 4.1137 | 8.2297 | 8.2686 | 8.5073 |
| (0.417, −0.3, 0) | 3.9140 | 4.0444 | 4.1137 | 8.2293 | 8.2692 | 8.5067 |
| (0.417, −0.3, 0.5) | 3.9139 | 4.0443 | 4.1137 | 8.2298 | 8.2685 | 8.5073 |
| (0, 0.3, 0) | 4.0112 | 4.0497 | 4.1090 | 7.0797 | 7.1174 | 7.6747 |
| (0, 0.3, 0.5) | 4.0105 | 4.0496 | 4.1090 | 7.0813 | 7.1153 | 7.6993 |
| (0, 0.2, 0.5) | 3.9335 | 3.9455 | 4.0807 | 6.2479 | 6.3778 | 7.1241 |
| (0, 0.2, 0) | 3.9334 | 3.9454 | 4.0806 | 6.2452 | 6.3825 | 7.0795 |
| (0.083, −0.2, 0) | 3.9183 | 3.9313 | 4.0776 | 6.4030 | 6.5325 | 7.2170 |
| (0.083, −0.2, 0.5) | 3.9185 | 3.9314 | 4.0776 | 6.4045 | 6.5298 | 7.2435 |
| (0.083, 0.2, 0) | 3.9183 | 3.9314 | 4.0775 | 6.4030 | 6.5325 | 7.2169 |
| (0.083, 0.2, 0.5) | 3.9185 | 3.9314 | 4.0775 | 6.4045 | 6.5298 | 7.2437 |
| (0.5, 0.3, 0) | 3.8728 | 4.0227 | 4.0650 | 8.1991 | 8.3723 | 8.4293 |
| (0.5, 0.3, 0.5) | 3.8728 | 4.0227 | 4.0650 | 8.1991 | 8.3723 | 8.4293 |
| (0.167, −0.2, 0) | 3.8600 | 3.9003 | 4.0443 | 6.8098 | 6.9270 | 7.5397 |
| (0.167, −0.2, 0.5) | 3.8599 | 3.9002 | 4.0443 | 6.8099 | 6.9267 | 7.5442 |
| (0.167, 0.2, 0) | 3.8600 | 3.9003 | 4.0442 | 6.8098 | 6.9270 | 7.5396 |
| (0.167, 0.2, 0.5) | 3.8600 | 3.9003 | 4.0442 | 6.8099 | 6.9267 | 7.5443 |

BoltzTraP2 returned 4.6163 eV for the valence band's top and 5.4363 eV for the conduction band's bottom. Their difference is a gap of 0.820 eV, against 0.944 eV in the run that relaxed the cell, which had rVV10 and other settings. A semilocal gap is too narrow, and a hybrid functional widens it by mixing in exact exchange. In separate runs in our DFT code, the dielectric-dependent hybrid of r²SCAN made this state's gap 1.529 eV wider than r²SCAN did, so for transport the two sides were moved that much further apart. That matters only for carriers that heat excites across it, and leaves the masses as they are.

A series can swing between its points, so 40 further k-points beside the edges were calculated and kept out of the fit:

| k | V1 calculated | V1 fitted | C1 calculated | C1 fitted |
| --- | --- | --- | --- | --- |
| (0.002, −0.007, −0.022) | 4.1706 | 4.1706 | 5.4377 | 5.4378 |
| (−0.013, −0.005, 0.056) | 4.1668 | 4.1668 | 5.4446 | 5.4447 |
| (−0.008, 0.019, −0.141) | 4.1684 | 4.1684 | 5.4506 | 5.4507 |
| (−0.034, 0.035, 0.114) | 4.1438 | 4.1436 | 5.5132 | 5.5132 |
| (0.002, −0.007, 0.479) | 4.1706 | 4.1705 | 5.4560 | 5.4560 |
| (−0.013, −0.005, −0.444) | 4.1668 | 4.1667 | 5.4618 | 5.4617 |
| (−0.008, 0.019, 0.359) | 4.1684 | 4.1683 | 5.4615 | 5.4613 |
| (−0.034, 0.035, −0.387) | 4.1438 | 4.1437 | 5.5256 | 5.5254 |
| (0.002, 0.093, −0.022) | 4.1488 | 4.1490 | 5.6263 | 5.6265 |
| (−0.013, 0.095, 0.056) | 4.1459 | 4.1461 | 5.6400 | 5.6402 |
| (−0.008, 0.119, −0.141) | 4.1350 | 4.1343 | 5.7458 | 5.7445 |
| (−0.034, 0.135, 0.114) | 4.1182 | 4.1168 | 5.8623 | 5.8599 |
| (0.002, 0.093, 0.479) | 4.1488 | 4.1490 | 5.6367 | 5.6371 |
| (−0.013, 0.095, −0.444) | 4.1459 | 4.1461 | 5.6497 | 5.6496 |
| (−0.008, 0.119, 0.359) | 4.1350 | 4.1343 | 5.7504 | 5.7487 |
| (−0.034, 0.135, −0.387) | 4.1182 | 4.1169 | 5.8670 | 5.8630 |
| (0.086, −0.007, −0.022) | 4.0307 | 4.0307 | 5.7142 | 5.7144 |
| (0.07, −0.005, 0.056) | 4.0710 | 4.0711 | 5.6306 | 5.6304 |
| (0.075, 0.019, −0.141) | 4.0603 | 4.0602 | 5.6630 | 5.6635 |
| (0.049, 0.035, 0.114) | 4.1196 | 4.1195 | 5.5634 | 5.5634 |
| (0.336, 0.493, 0.479) | 4.5504 | 4.5504 | 8.1214 | 8.1211 |
| (0.32, 0.495, −0.444) | 4.5381 | 4.5378 | 8.1839 | 8.1888 |
| (0.325, −0.481, 0.359) | 4.5383 | 4.5376 | 8.1649 | 8.1691 |
| (0.299, −0.465, −0.387) | 4.5059 | 4.5035 | 8.2747 | 8.2822 |
| (0.419, 0.493, −0.022) | 4.5996 | 4.5995 | 7.8559 | 7.8559 |
| (0.404, 0.495, 0.056) | 4.5931 | 4.5931 | 7.8937 | 7.8939 |
| (0.409, −0.481, −0.141) | 4.5905 | 4.5906 | 7.8840 | 7.8841 |
| (0.383, −0.465, 0.114) | 4.5654 | 4.5655 | 7.9646 | 7.9635 |
| (0.419, 0.493, 0.479) | 4.5995 | 4.5995 | 7.8559 | 7.8559 |
| (0.404, 0.495, −0.444) | 4.5931 | 4.5931 | 7.8937 | 7.8939 |
| (0.409, −0.481, 0.359) | 4.5905 | 4.5905 | 7.8840 | 7.8841 |
| (0.383, −0.465, −0.387) | 4.5654 | 4.5655 | 7.9646 | 7.9635 |
| (−0.498, 0.493, −0.022) | 4.6157 | 4.6158 | 7.7624 | 7.7625 |
| (0.487, 0.495, 0.056) | 4.6157 | 4.6157 | 7.7646 | 7.7646 |
| (0.492, −0.481, −0.141) | 4.6106 | 4.6106 | 7.7669 | 7.7669 |
| (0.466, −0.465, 0.114) | 4.5938 | 4.5939 | 7.7925 | 7.7926 |
| (−0.498, 0.493, 0.479) | 4.6157 | 4.6158 | 7.7624 | 7.7625 |
| (0.487, 0.495, −0.444) | 4.6157 | 4.6158 | 7.7646 | 7.7646 |
| (0.492, −0.481, 0.359) | 4.6105 | 4.6106 | 7.7669 | 7.7669 |
| (0.466, −0.465, −0.387) | 4.5939 | 4.5940 | 7.7925 | 7.7927 |

Over all the bands, weighted by how near each level is to its edge, the root mean square miss is 0.6 meV. The series doesn't overshoot the calculated edges.

### Valleys and band edges

A valley is a minimum of a band's distance from the gap. Minima with a barrier of under 15 meV between them count as one valley, which is placed at a point of symmetry if it holds one, and its depth is that of its lowest point. These lie within 0.3 eV of their edge. Copies are those that symmetry makes, less any that are joined in that way, and more copies or bands hold more carriers at the same energy.

| Carriers | k | Depth (eV) | Copies | Bands |
| --- | --- | --- | --- | --- |
| holes | (0.5, 0.5, 0.5) | 0.000 | 1 | 2 |
| holes | (0.5, 0.5, 0) | 0.265 | 1 | 1 |
| electrons | (0, 0, 0) | 0.000 | 1 | 1 |
| electrons | (0, 0, 0.5) | 0.220 | 1 | 1 |

The highest valence band is 1.27 eV wide among the calculated points, and the lowest conduction band 3.79 eV.

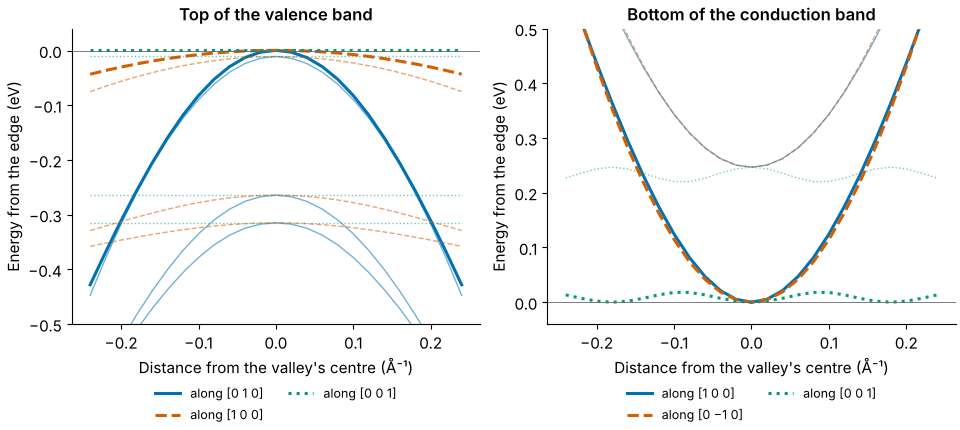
The interpolated bands of BaMgZnCd2O5 (S27) near each edge, in r²SCAN, along the three principal axes of that side's conductivity. Thick lines are the band at the edge, and thin ones any of the next three that come into view. The two panels have their own scales.

The band at the holes' edge, in eV from that edge, through k = (0.5, 0.5, 0.5):

| Distance (Å⁻¹) | Along [0 1 0] | Along [1 0 0] | Along [0 0 1] |
| --- | --- | --- | --- |
| −0.24 | −0.4282 | −0.0433 | 0.0003 |
| −0.22 | −0.3683 | −0.0365 | 0.0003 |
| −0.20 | −0.3108 | −0.0302 | 0.0003 |
| −0.18 | −0.2564 | −0.0245 | 0.0003 |
| −0.16 | −0.2057 | −0.0193 | 0.0003 |
| −0.14 | −0.1594 | −0.0148 | 0.0003 |
| −0.12 | −0.1181 | −0.0108 | 0.0003 |
| −0.10 | −0.0823 | −0.0074 | 0.0003 |
| −0.08 | −0.0527 | −0.0046 | 0.0003 |
| −0.06 | −0.0295 | −0.0025 | 0.0003 |
| −0.04 | −0.0129 | −0.0009 | 0.0003 |
| −0.02 | −0.0030 | 0.0000 | 0.0003 |
| 0.00 | 0.0003 | 0.0003 | 0.0003 |
| 0.02 | −0.0030 | 0.0000 | 0.0003 |
| 0.04 | −0.0129 | −0.0009 | 0.0003 |
| 0.06 | −0.0295 | −0.0025 | 0.0003 |
| 0.08 | −0.0527 | −0.0046 | 0.0003 |
| 0.10 | −0.0823 | −0.0074 | 0.0003 |
| 0.12 | −0.1181 | −0.0108 | 0.0003 |
| 0.14 | −0.1594 | −0.0148 | 0.0003 |
| 0.16 | −0.2057 | −0.0193 | 0.0003 |
| 0.18 | −0.2564 | −0.0245 | 0.0003 |
| 0.20 | −0.3108 | −0.0302 | 0.0003 |
| 0.22 | −0.3683 | −0.0365 | 0.0003 |
| 0.24 | −0.4282 | −0.0433 | 0.0003 |

Its rise is its mean move away from the gap at ±0.04 Å⁻¹, and a parabola has m/mₑ = 3.81 eV Å² × k² over that rise. These masses are the fitted series' at this one point, and the next section's average over all the warm carriers.

| Along | Rise (meV) | Mass (mₑ) |
| --- | --- | --- |
| [0 1 0] | 13.20 | 0.46 |
| [1 0 0] | 1.20 | 5.1 |
| [0 0 1] | 0.00 | flat |

The band at the electrons' edge, in eV from that edge, through k = (0, 0, 0):

| Distance (Å⁻¹) | Along [1 0 0] | Along [0 −1 0] | Along [0 0 1] |
| --- | --- | --- | --- |
| −0.24 | 0.5929 | 0.6069 | 0.0134 |
| −0.22 | 0.5133 | 0.5152 | 0.0071 |
| −0.20 | 0.4368 | 0.4307 | 0.0020 |
| −0.18 | 0.3639 | 0.3534 | 0.0000 |
| −0.16 | 0.2954 | 0.2830 | 0.0020 |
| −0.14 | 0.2322 | 0.2196 | 0.0071 |
| −0.12 | 0.1750 | 0.1634 | 0.0134 |
| −0.10 | 0.1244 | 0.1146 | 0.0179 |
| −0.08 | 0.0814 | 0.0738 | 0.0179 |
| −0.06 | 0.0467 | 0.0417 | 0.0134 |
| −0.04 | 0.0212 | 0.0187 | 0.0071 |
| −0.02 | 0.0054 | 0.0047 | 0.0020 |
| 0.00 | 0.0000 | 0.0000 | 0.0000 |
| 0.02 | 0.0054 | 0.0047 | 0.0020 |
| 0.04 | 0.0212 | 0.0187 | 0.0071 |
| 0.06 | 0.0467 | 0.0417 | 0.0134 |
| 0.08 | 0.0814 | 0.0738 | 0.0179 |
| 0.10 | 0.1244 | 0.1146 | 0.0179 |
| 0.12 | 0.1750 | 0.1634 | 0.0134 |
| 0.14 | 0.2322 | 0.2196 | 0.0071 |
| 0.16 | 0.2954 | 0.2830 | 0.0020 |
| 0.18 | 0.3639 | 0.3534 | 0.0000 |
| 0.20 | 0.4368 | 0.4307 | 0.0020 |
| 0.22 | 0.5133 | 0.5152 | 0.0071 |
| 0.24 | 0.5929 | 0.6069 | 0.0134 |

Its rises and masses are found in the same way.

| Along | Rise (meV) | Mass (mₑ) |
| --- | --- | --- |
| [1 0 0] | 21.20 | 0.29 |
| [0 −1 0] | 18.70 | 0.33 |
| [0 0 1] | 7.10 | 0.86 |

### Effective masses

The mass that counts for conduction averages over every valley and band that the carriers occupy. With one time τ between collisions, σ = ne²τ/m, so the calculated σ/τ and n give the tensor 1/m without any knowledge of τ.

For holes at 300 K, BoltzTraP2 returned these densities and conductivities, with σ/τ in 10¹⁶ S/(m s):

| Fermi level into the band (eV) | Holes per cm³ | xx | xy | xz | yy | yz | zz |
| --- | --- | --- | --- | --- | --- | --- | --- |
| −0.230 | 1.04×10¹⁶ | 0.0000 | 0.0000 | 0.0000 | 0.0063 | 0.0000 | 0.0581 |
| −0.210 | 2.25×10¹⁶ | 0.0000 | 0.0000 | 0.0000 | 0.0137 | 0.0000 | 0.1258 |
| −0.190 | 4.87×10¹⁶ | 0.0000 | 0.0000 | 0.0000 | 0.0297 | 0.0000 | 0.2727 |
| −0.170 | 1.06×10¹⁷ | 0.0000 | 0.0000 | −0.0001 | 0.0643 | 0.0000 | 0.5909 |
| −0.150 | 2.29×10¹⁷ | 0.0000 | 0.0000 | −0.0002 | 0.1392 | 0.0000 | 1.2799 |
| −0.130 | 4.95×10¹⁷ | 0.0000 | 0.0000 | −0.0005 | 0.3012 | 0.0000 | 2.7700 |
| −0.110 | 1.07×10¹⁸ | 0.0000 | 0.0000 | −0.0010 | 0.6508 | 0.0001 | 5.9839 |
| −0.090 | 2.30×10¹⁸ | 0.0001 | 0.0000 | −0.0021 | 1.4007 | 0.0001 | 12.8758 |
| −0.070 | 4.91×10¹⁸ | 0.0002 | 0.0000 | −0.0046 | 2.9906 | 0.0003 | 27.4770 |
| −0.050 | 1.03×10¹⁹ | 0.0003 | 0.0000 | −0.0096 | 6.2811 | 0.0007 | 57.6538 |
| −0.030 | 2.10×10¹⁹ | 0.0007 | 0.0000 | −0.0195 | 12.7825 | 0.0016 | 117.1160 |
| −0.010 | 4.06×10¹⁹ | 0.0012 | 0.0000 | −0.0376 | 24.6296 | 0.0042 | 225.0000 |
| +0.010 | 7.26×10¹⁹ | 0.0019 | −0.0001 | −0.0665 | 43.7824 | 0.0104 | 398.4230 |

Between those rows, the 1.0×10¹⁷ holes per cm³ of a net doping of 10¹⁷ have this σ/τ, in the same unit:

```
    0.0000     0.0000    -0.0001
    0.0000     0.0609     0.0000
   -0.0001     0.0000     0.5599
```

Dividing by ne²/mₑ = 0.2818, also in that unit, gives 1/m in 1/mₑ:

```
    0.000     0.000     0.000
    0.000     0.216     0.000
    0.000     0.000     1.987
```

Its principal masses are 0.50 along [0 1 0], 4.6 along [1 0 0] and over 30 along [0 0 1]. The conductivity mass of grains side by side is their harmonic mean, 1.36 mₑ. The Fermi level lies 0.171 eV from the edge, inside the gap, where one parabolic band of free electrons would hold 3.31×10¹⁶ per cm³. The density-of-states mass is therefore (1.00×10¹⁷/3.31×10¹⁶)^(2/3) = 2.09 mₑ.

With four different tenths of the k-points left out of the fit, though never the two at the edges, the conductivity mass is 1.362, 1.362, 1.362 and 1.362. Its largest change, 3.7×10⁻⁴ mₑ, is taken as the error from the sampling.

For electrons at 300 K, BoltzTraP2 returned these densities and conductivities, with σ/τ in 10¹⁶ S/(m s):

| Fermi level into the band (eV) | Electrons per cm³ | xx | xy | xz | yy | yz | zz |
| --- | --- | --- | --- | --- | --- | --- | --- |
| −0.169 | 1.04×10¹⁶ | 0.0063 | 0.0000 | 0.0000 | 0.0952 | 0.0000 | 0.0860 |
| −0.149 | 2.26×10¹⁶ | 0.0137 | 0.0000 | −0.0001 | 0.2063 | 0.0000 | 0.1862 |
| −0.129 | 4.88×10¹⁶ | 0.0297 | 0.0001 | −0.0001 | 0.4466 | 0.0001 | 0.4031 |
| −0.109 | 1.06×10¹⁷ | 0.0640 | 0.0002 | −0.0003 | 0.9651 | 0.0002 | 0.8711 |
| −0.089 | 2.27×10¹⁷ | 0.1368 | 0.0004 | −0.0006 | 2.0780 | 0.0005 | 1.8758 |
| −0.069 | 4.86×10¹⁷ | 0.2884 | 0.0008 | −0.0012 | 4.4409 | 0.0010 | 4.0094 |
| −0.049 | 1.02×10¹⁸ | 0.5898 | 0.0015 | −0.0026 | 9.3458 | 0.0020 | 8.4406 |
| −0.029 | 2.09×10¹⁸ | 1.1387 | 0.0023 | −0.0052 | 19.0913 | 0.0037 | 17.2542 |
| −0.009 | 4.07×10¹⁸ | 1.9926 | 0.0022 | −0.0098 | 37.0237 | 0.0061 | 33.5055 |
| +0.011 | 7.35×10¹⁸ | 3.0316 | −0.0007 | −0.0173 | 66.4373 | 0.0083 | 60.2637 |
| +0.031 | 1.21×10¹⁹ | 3.9425 | −0.0061 | −0.0274 | 108.3890 | 0.0101 | 98.6720 |
| +0.051 | 1.81×10¹⁹ | 4.4729 | −0.0113 | −0.0386 | 160.6890 | 0.0112 | 147.0100 |
| +0.071 | 2.50×10¹⁹ | 4.6149 | −0.0160 | −0.0484 | 219.5080 | 0.0102 | 202.0290 |
| +0.091 | 3.25×10¹⁹ | 4.5044 | −0.0241 | −0.0551 | 281.5340 | 0.0068 | 260.7930 |
| +0.111 | 4.03×10¹⁹ | 4.2877 | −0.0365 | −0.0601 | 344.7960 | 0.0047 | 321.4360 |
| +0.131 | 4.85×10¹⁹ | 4.0925 | −0.0498 | −0.0664 | 408.4800 | 0.0145 | 383.1200 |

Between those rows, the 1.0×10¹⁷ electrons per cm³ of a net doping of 10¹⁷ have this σ/τ, in the same unit:

```
    0.0606     0.0002    -0.0003
    0.0002     0.9145     0.0002
   -0.0003     0.0002     0.8254
```

Dividing by ne²/mₑ = 0.2818, also in that unit, gives 1/m in 1/mₑ:

```
    0.215     0.001    -0.001
    0.001     3.245     0.001
   -0.001     0.001     2.929
```

Its principal masses are 0.31 along [1 0 0], 0.34 along [0 1 0] and 4.6 along [0 0 1]. The conductivity mass of grains side by side is their harmonic mean, 0.470 mₑ. The Fermi level lies 0.110 eV from the edge, inside the gap, where one parabolic band of free electrons would hold 3.49×10¹⁷ per cm³. The density-of-states mass is therefore (1.00×10¹⁷/3.49×10¹⁷)^(2/3) = 0.434 mₑ.

With four different tenths of the k-points left out of the fit, though never the two at the edges, the conductivity mass is 0.4694, 0.4703, 0.4696 and 0.4698. Its largest change, 7.5×10⁻⁴ mₑ, is taken as the error from the sampling. BoltzTraP2's four fits and sums, for both carriers, took 20 s on 4 CPUs (AMD EPYC).

Hotter carriers reach further from the edge, where a band is no longer a parabola and other valleys begin:

| Carriers | T (K) | Lightest | Middle | Heaviest | Conductivity mass | Density-of-states mass |
| --- | --- | --- | --- | --- | --- | --- |
| holes | 300 | 0.503 | 4.63 | over 30 | 1.36 | 2.09 |
| holes | 600 | 0.548 | 5.00 | over 30 | 1.48 | 1.82 |
| holes | 900 | 0.602 | 5.67 | over 30 | 1.63 | 1.73 |
| electrons | 300 | 0.308 | 0.341 | 4.65 | 0.470 | 0.434 |
| electrons | 600 | 0.324 | 0.351 | 10.2 | 0.497 | 0.390 |
| electrons | 900 | 0.340 | 0.361 | 16.3 | 0.520 | 0.369 |

### The undoped crystal

A band holds carriers as N = 2(m kT/2πħ²)^(3/2) levels at its edge would, with m the density-of-states mass above. Heat then excites nᵢ = √(N_c N_v) exp(−E_g/2kT) of each kind. The gap is 0.820 + 1.529 = 2.349 eV, with the correction from the dielectric-dependent hybrid of r²SCAN, and is kept at its value for atoms at rest. Hybrids differ in how much exact exchange they mix in, and so in the gap. In the calculation of this polymorph's optics, HSE06 widens it by 1.567 − 0.782 = 0.785 eV. That would multiply nᵢ at 300 K by exp((1.529 − 0.785) eV/2kT), which is about 1.8×10⁶, and shows how uncertain nᵢ is.

| T (K) | N_c (per cm³) | N_v (per cm³) | E_g/2kT | nᵢ (per cm³) | Fermi level above the valence top (eV) |
| --- | --- | --- | --- | --- | --- |
| 300 | 7.18×10¹⁸ | 7.58×10¹⁹ | 45.43 | 0.434 | 1.205 |
| 600 | 1.73×10¹⁹ | 1.74×10²⁰ | 22.72 | 7.48×10⁹ | 1.234 |
| 900 | 2.92×10¹⁹ | 2.97×10²⁰ | 15.14 | 2.47×10¹³ | 1.264 |

### The Hall effect

With one kind of carrier alone, a Hall measurement gives n/r in place of the carriers' density n. With one time between collisions, the factor r is 1 for a single parabolic band, and departs from it where bands are warped or where light and heavy carriers conduct together. The sums were taken on a mesh of 147×125×15. For each carrier, S is the sum of v²(−∂f/∂E) along an axis, in 1/mₑ, and A is that of the slopes times the band's curvature in the plane of two axes, in 1/mₑ². For a field along axis 3, r₃ = A₁₂/(S₁S₂), and likewise for the others. None is given where the carriers would have to move along an axis with a mass over 3, since they would hop. A time that changes with energy would raise r. The fit and these sums took 8 s on 16 CPUs (AMD EPYC).

For electrons, axes 1, 2 and 3 lie along [1 0 0], [0 −1 0] and [0 0 1].

| T (K) | Per cm³ | S₁ | S₂ | S₃ | A₂₃ | A₁₃ | A₁₂ | r₃ |
| --- | --- | --- | --- | --- | --- | --- | --- | --- |
| 300 | 10¹⁷ | 3.248 | 2.928 | 0.2151 | 0.6734 | 0.7450 | 9.520 | 1.00 |
| 300 | 10¹⁹ | 3.197 | 2.906 | 0.1282 | 0.4105 | 0.4454 | 9.300 | 1.00 |
| 300 | 10²⁰ | 2.766 | 2.674 | 0.03411 | 0.1080 | 0.1079 | 7.405 | 1.00 |
| 600 | 10¹⁷ | 3.090 | 2.851 | 0.09799 | 0.3160 | 0.3416 | 8.833 | 1.00 |
| 600 | 10¹⁹ | 3.052 | 2.832 | 0.07452 | 0.2442 | 0.2607 | 8.667 | 1.00 |
| 600 | 10²⁰ | 2.719 | 2.650 | 0.02829 | 0.09321 | 0.09294 | 7.227 | 1.00 |
| 900 | 10¹⁷ | 2.940 | 2.771 | 0.06126 | 0.2009 | 0.2133 | 8.191 | 1.01 |
| 900 | 10¹⁹ | 2.908 | 2.755 | 0.05201 | 0.1721 | 0.1811 | 8.054 | 1.01 |
| 900 | 10²⁰ | 2.645 | 2.612 | 0.02447 | 0.08214 | 0.08201 | 6.950 | 1.01 |

### Limits

A mass's error bar is its largest change when a tenth of the k-points is left out of the fit. That covers the sampling alone, and not the functional or the model. Along [1 0 0] and [0 0 1] the holes' mass is over 3, so their motion that way would be by hopping, and band transport's values along it aren't to be believed. Along [0 0 1] the electrons' mass is over 3, so their motion that way would be by hopping, and band transport's values along it aren't to be believed. Spin–orbit coupling is left out of S27, though heavy elements make up much of a band edge in the run that relaxed the cell, so that side's mass is uncertain. No Boltzmann mobility is given. It would need the static permittivity and the elastic constants of this cell from DFT. Whether the crystal can be doped is a question for its defects.

## Thermoelectric transport in BaMgZnCd2O5 (S27)

The bands are VASP's, in r²SCAN, with a Hubbard U where the polymorph has one.

The values are those of state S27, which stands for the polymorph. The bands, and any rates of scattering, are those of the calculation of the carriers.

### From the bands alone

The Seebeck coefficient S is the mean entropy that a carrier takes with it, over its charge. It depends on how the time between collisions changes with energy, and not on its size, so with few carriers, all of one kind, the bands nearly settle it. Rigid bands are filled to each doping. Two simple models show how much it hangs on the scattering: one time for all carriers, and a rate in proportion to the density of states, as sound waves give. σ/τ is the conductivity for each second of that one time. A mean S is tr(σS)/tr σ, in which each direction counts by its conductivity, so off-diagonal terms can put it outside the three entries shown. The second model's rate can turn the sign of S, which is that model's doing and no prediction. Where heat excites about as many carriers as the doping gives, electrons and holes cancel in S, which then hangs on the gap and on the ratio of their times.

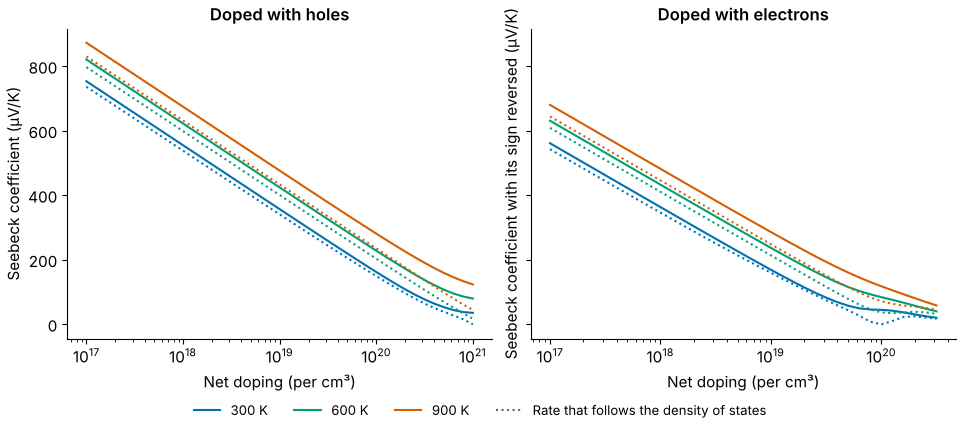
The Seebeck coefficient of BaMgZnCd2O5 (S27) from its bands alone, for grains side by side. Solid lines give every carrier the same time between collisions, and dotted ones a rate of scattering in proportion to the density of states.

With holes, BoltzTraP2's sums give the following, with S in μV/K:

| T (K) | Net doping per cm³ | Fermi level into the band (eV) | S xx | S yy | S zz | Mean S | Mean S in the second model | σ/τ (S/(m s)) |
| --- | --- | --- | --- | --- | --- | --- | --- | --- |
| 300 | 10¹⁷ | −0.171 | +687 | +756 | +753 | +753 | +736 | 2.07×10¹⁵ |
| 300 | 3×10¹⁷ | −0.143 | +592 | +661 | +658 | +658 | +641 | 6.21×10¹⁵ |
| 300 | 10¹⁸ | −0.112 | +489 | +557 | +554 | +555 | +538 | 2.07×10¹⁶ |
| 300 | 3×10¹⁸ | −0.083 | +394 | +462 | +460 | +460 | +443 | 6.20×10¹⁶ |
| 300 | 10¹⁹ | −0.051 | +290 | +359 | +356 | +357 | +340 | 2.06×10¹⁷ |
| 300 | 3×10¹⁹ | −0.019 | +194 | +264 | +262 | +263 | +247 | 6.16×10¹⁷ |
| 300 | 10²⁰ | +0.023 | +87 | +163 | +162 | +162 | +149 | 2.02×10¹⁸ |
| 300 | 3×10²⁰ | +0.086 | −17 | +80 | +80 | +80 | +67 | 5.68×10¹⁸ |
| 300 | 10²¹ | +0.240 | +158 | +28 | +36 | +35 | 0 | 1.56×10¹⁹ |
| 600 | 10¹⁷ | −0.386 | +759 | +818 | +821 | +820 | +797 | 1.90×10¹⁵ |
| 600 | 3×10¹⁷ | −0.329 | +664 | +724 | +726 | +726 | +702 | 5.71×10¹⁵ |
| 600 | 10¹⁸ | −0.267 | +560 | +620 | +622 | +622 | +599 | 1.90×10¹⁶ |
| 600 | 3×10¹⁸ | −0.209 | +466 | +525 | +528 | +527 | +504 | 5.70×10¹⁶ |
| 600 | 10¹⁹ | −0.146 | +362 | +422 | +424 | +424 | +400 | 1.90×10¹⁷ |
| 600 | 3×10¹⁹ | −0.087 | +269 | +327 | +330 | +330 | +306 | 5.67×10¹⁷ |
| 600 | 10²⁰ | −0.015 | +174 | +225 | +228 | +228 | +203 | 1.86×10¹⁸ |
| 600 | 3×10²⁰ | +0.069 | +132 | +135 | +141 | +141 | +110 | 5.31×10¹⁸ |
| 600 | 10²¹ | +0.220 | +277 | +59 | +81 | +79 | +17 | 1.51×10¹⁹ |
| 900 | 10¹⁷ | −0.620 | +997 | +863 | +874 | +873 | +830 | 1.73×10¹⁵ |
| 900 | 3×10¹⁷ | −0.535 | +904 | +768 | +779 | +778 | +735 | 5.18×10¹⁵ |
| 900 | 10¹⁸ | −0.442 | +801 | +664 | +675 | +674 | +631 | 1.73×10¹⁶ |
| 900 | 3×10¹⁸ | −0.356 | +707 | +570 | +581 | +580 | +537 | 5.18×10¹⁶ |
| 900 | 10¹⁹ | −0.262 | +606 | +466 | +477 | +476 | +433 | 1.72×10¹⁷ |
| 900 | 3×10¹⁹ | −0.175 | +519 | +372 | +383 | +382 | +338 | 5.15×10¹⁷ |
| 900 | 10²⁰ | −0.074 | +443 | +270 | +282 | +281 | +235 | 1.69×10¹⁸ |
| 900 | 3×10²⁰ | +0.033 | +420 | +180 | +195 | +194 | +141 | 4.86×10¹⁸ |
| 900 | 10²¹ | +0.189 | +411 | +103 | +125 | +123 | +44 | 1.41×10¹⁹ |

With four different tenths of the k-points left out of the fit, the mean S at 300 K and 10¹⁹ holes per cm³ is +356.6, +356.6, +356.6 and +356.6.

With electrons, BoltzTraP2's sums give the following, with S in μV/K:

| T (K) | Net doping per cm³ | Fermi level into the band (eV) | S xx | S yy | S zz | Mean S | Mean S in the second model | σ/τ (S/(m s)) |
| --- | --- | --- | --- | --- | --- | --- | --- | --- |
| 300 | 10¹⁷ | −0.110 | −473 | −563 | −565 | −561 | −542 | 6.00×10¹⁵ |
| 300 | 3×10¹⁷ | −0.082 | −378 | −468 | −470 | −466 | −448 | 1.80×10¹⁶ |
| 300 | 10¹⁸ | −0.050 | −274 | −365 | −367 | −363 | −346 | 5.99×10¹⁶ |
| 300 | 3×10¹⁸ | −0.018 | −179 | −271 | −273 | −269 | −254 | 1.79×10¹⁷ |
| 300 | 10¹⁹ | +0.023 | −76 | −169 | −172 | −169 | −159 | 5.85×10¹⁷ |
| 300 | 3×10¹⁹ | +0.085 | +2 | −85 | −88 | −86 | −78 | 1.69×10¹⁸ |
| 300 | 10²⁰ | +0.234 | −70 | −43 | −45 | −44 | +1 | 5.14×10¹⁸ |
| 300 | 3×10²⁰ | +0.455 | +52 | −20 | −22 | −21 | −17 | 1.36×10¹⁹ |
| 600 | 10¹⁷ | −0.266 | −539 | −630 | −634 | −631 | −609 | 5.67×10¹⁵ |
| 600 | 3×10¹⁷ | −0.209 | −444 | −536 | −540 | −536 | −514 | 1.70×10¹⁶ |
| 600 | 10¹⁸ | −0.146 | −341 | −432 | −436 | −433 | −410 | 5.66×10¹⁶ |
| 600 | 3×10¹⁸ | −0.087 | −246 | −338 | −342 | −338 | −316 | 1.69×10¹⁷ |
| 600 | 10¹⁹ | −0.016 | −146 | −236 | −240 | −236 | −213 | 5.60×10¹⁷ |
| 600 | 3×10¹⁹ | +0.068 | −72 | −148 | −152 | −149 | −120 | 1.64×10¹⁸ |
| 600 | 10²⁰ | +0.219 | −58 | −81 | −86 | −84 | −36 | 5.07×10¹⁸ |
| 600 | 3×10²⁰ | +0.454 | +77 | −39 | −44 | −41 | −33 | 1.35×10¹⁹ |
| 900 | 10¹⁷ | −0.440 | −591 | −678 | −684 | −680 | −644 | 5.42×10¹⁵ |
| 900 | 3×10¹⁷ | −0.355 | −496 | −583 | −589 | −585 | −549 | 1.63×10¹⁶ |
| 900 | 10¹⁸ | −0.261 | −393 | −480 | −485 | −482 | −446 | 5.42×10¹⁶ |
| 900 | 3×10¹⁸ | −0.173 | −299 | −386 | −391 | −387 | −351 | 1.62×10¹⁷ |
| 900 | 10¹⁹ | −0.072 | −199 | −284 | −289 | −286 | −248 | 5.37×10¹⁷ |
| 900 | 3×10¹⁹ | +0.035 | −120 | −195 | −201 | −197 | −155 | 1.58×10¹⁸ |
| 900 | 10²⁰ | +0.200 | −55 | −114 | −121 | −117 | −71 | 4.96×10¹⁸ |
| 900 | 3×10²⁰ | +0.449 | +71 | −57 | −64 | −60 | −46 | 1.34×10¹⁹ |

With four different tenths of the k-points left out of the fit, the mean S at 300 K and 10¹⁹ electrons per cm³ is −168.6, −168.7, −168.5 and −168.8.

### Limits

The error bar on a Seebeck coefficient from the bands alone is its largest change when a tenth of the k-points is left out of the fit. That covers the sampling alone, and not the functional or the model. Along [1 0 0] and [0 0 1] the holes' mass is over 3, so their motion that way would be by hopping, and band transport's values along it aren't to be believed. Along [0 0 1] the electrons' mass is over 3, so their motion that way would be by hopping, and band transport's values along it aren't to be believed. Spin–orbit coupling is left out of S27, though heavy elements make up much of a band edge in the run that relaxed the cell, so that side's mass is uncertain. No power factor is given. It would need the static permittivity and the elastic constants of this cell from DFT. The bands are taken as rigid, and as they are at 0 K. Whether the crystal can be doped so far, or survives these temperatures, isn't decided here.
